# Simulated properties of Ga2Sb5F21, polymorph S10

The nominal charges in Ga2Sb5F21 are Ga +3, Sb +3 and F -1. A structure search gave the polymorphs and their orderings their names. “The learned potential” is the interatomic potential of that search. These logs supplement a report on the compound, whose other calculations supply the inputs that aren't derived here.

S10, an ordered state, as relaxed in r²SCAN+rVV10 with no U, in fractional coordinates:
P1; a 4.624, b 9.158, c 10.372, α 96.3, β 100.3, γ 100.6
Ga 0.657 0.108 0.568
Ga 0.128 0.374 0.561
Sb 0.490 0.091 0.915
Sb 0.296 0.294 0.240
Sb 0.361 0.568 0.907
Sb 0.861 0.742 0.605
Sb 0.346 0.824 0.256
F 0.761 0.918 0.272
F 0.313 0.744 0.821
F 0.451 0.735 0.067
F 0.511 0.027 0.708
F 0.378 0.990 0.421
F 0.905 0.968 0.560
F 0.958 0.260 0.685
F 0.839 0.216 0.442
F 0.399 0.244 0.559
F 0.232 0.445 0.410
F 0.071 0.019 0.835
F 0.254 0.981 0.151
F 0.870 0.285 0.174
F 0.402 0.506 0.698
F 0.794 0.619 0.926
F 0.553 0.285 0.857
F 0.857 0.503 0.568
F 0.244 0.754 0.552
F 0.681 0.699 0.418
F 0.398 0.485 0.179
F 0.268 0.221 0.037
Ga has 6 F at 1.86–1.94 Å; Sb has 4 F at 1.92–2.23 Å.
By those neighbours, the Ga polyhedra share corners and edges with one another and form chains; the Sb polyhedra share corners with one another and form isolated groups. All the bonds between cations and anions together form a three-dimensional network.

A calculation below may use another cell or other axes, or relax the structure again.

## Thermal expansion and heat capacity of polymorph S10

The phonons here are calculated in the learned interatomic potential that was used for the structure search.

A harmonic crystal doesn't expand. A real one does because its frequencies change with strain, so that straining it can lower the phonons' free energy at the cost of some elastic energy. Two routes are taken. The first expands to first order about the static structure, which gives every direction. The second finds the least of the free energy over several volumes, which also gives the bulk modulus against temperature, but it keeps the static shape of the cell at each volume. Neither includes the change of frequency that the phonons' own amplitudes bring.

### Polymorph S10

The structure (P1, 28 atoms) was taken from DFT and relaxed again in the learned potential, since phonons need a structure at rest in the forces that are used. Its volume went from 15.006 to 15.530 Å³ per atom, a change of 3.5%, and the furthest that an atom moved within the cell was 0.216 Å. The conventional cell is then a = 4.671, b = 9.126 and c = 10.628 Å, with α = 98.3°, β = 98.9° and γ = 99.4°.

The force constants come from moving each of the 28 atoms of the primitive cell by ±0.02 Å along three axes, in a supercell of 2436 atoms. On a mesh of 14×8×6 wave vectors, which avoids Γ, the frequencies reach 20.11 THz and average 8.14 THz. As interpolated, the lowest is imaginary, at 0.57i THz, and the 0.04% of the modes that are imaginary or under 0.1 THz are left out of every sum.



The mesh's modes are spread as follows, per atom of the crystal. Each mode is divided among the elements by their shares of its kinetic energy.

| Frequency (THz) | All | F | Ga | Sb |
| --- | --- | --- | --- | --- |
| 0.00 to 0.67 | 0.0151 | 0.0055 | 0.0014 | 0.0082 |
| 0.67 to 1.34 | 0.1094 | 0.0439 | 0.0068 | 0.0587 |
| 1.34 to 2.01 | 0.1961 | 0.0902 | 0.0096 | 0.0963 |
| 2.01 to 2.68 | 0.2060 | 0.1033 | 0.0109 | 0.0918 |
| 2.68 to 3.35 | 0.2036 | 0.1223 | 0.0107 | 0.0705 |
| 3.35 to 4.02 | 0.1559 | 0.1053 | 0.0087 | 0.0420 |
| 4.02 to 4.69 | 0.1445 | 0.1085 | 0.0105 | 0.0255 |
| 4.69 to 5.36 | 0.1110 | 0.0899 | 0.0099 | 0.0112 |
| 5.36 to 6.03 | 0.1469 | 0.1230 | 0.0133 | 0.0106 |
| 6.03 to 6.70 | 0.1662 | 0.1402 | 0.0146 | 0.0115 |
| 6.70 to 7.37 | 0.1714 | 0.1444 | 0.0147 | 0.0124 |
| 7.37 to 8.05 | 0.1500 | 0.1262 | 0.0113 | 0.0125 |
| 8.05 to 8.72 | 0.1153 | 0.0971 | 0.0119 | 0.0064 |
| 8.72 to 9.39 | 0.1311 | 0.1093 | 0.0091 | 0.0127 |
| 9.39 to 10.06 | 0.0747 | 0.0592 | 0.0081 | 0.0074 |
| 10.06 to 10.73 | 0.0388 | 0.0303 | 0.0064 | 0.0020 |
| 10.73 to 11.40 | 0.0703 | 0.0584 | 0.0096 | 0.0023 |
| 11.40 to 12.07 | 0.0392 | 0.0363 | 0.0024 | 0.0005 |
| 12.07 to 12.74 | 0.0642 | 0.0576 | 0.0058 | 0.0008 |
| 12.74 to 13.41 | 0.0455 | 0.0411 | 0.0035 | 0.0008 |
| 13.41 to 14.08 | 0.0282 | 0.0245 | 0.0033 | 0.0004 |
| 14.08 to 14.75 | 0.0518 | 0.0432 | 0.0077 | 0.0009 |
| 14.75 to 15.42 | 0.0407 | 0.0341 | 0.0058 | 0.0008 |
| 15.42 to 16.09 | 0.0861 | 0.0745 | 0.0101 | 0.0015 |
| 16.09 to 16.76 | 0.0859 | 0.0749 | 0.0017 | 0.0093 |
| 16.76 to 17.43 | 0.0806 | 0.0712 | 0.0019 | 0.0075 |
| 17.43 to 18.10 | 0.0655 | 0.0564 | 0.0008 | 0.0082 |
| 18.10 to 18.77 | 0.0845 | 0.0727 | 0.0010 | 0.0108 |
| 18.77 to 19.44 | 0.0849 | 0.0732 | 0.0008 | 0.0109 |
| 19.44 to 20.11 | 0.0357 | 0.0330 | 0.0019 | 0.0008 |

#### Heat capacity and entropy

With x = hν/kT, a mode adds k·x²eˣ/(eˣ − 1)² to the heat capacity, k[x/(eˣ − 1) − ln(1 − e⁻ˣ)] to the entropy, and hν/2 + kT ln(1 − e⁻ˣ) to the free energy. These are averaged over the mesh, and given per atom. The mean square frequency is 96.61 THz², which corresponds to a Debye temperature of (h/k)·√(5⟨ν²⟩/3) = 609 K.

| T (K) | Free energy (meV) | Energy (meV) | Entropy (k) | Cv (k) | Cv (J/(g K)) |
| --- | --- | --- | --- | --- | --- |
| 0 | 50.49 | 50.49 | 0.0000 | 0.0000 | 0.0000 |
| 30 | 50.35 | 50.81 | 0.1786 | 0.3500 | 0.0710 |
| 40 | 50.14 | 51.19 | 0.3034 | 0.5249 | 0.1065 |
| 50 | 49.82 | 51.71 | 0.4386 | 0.6911 | 0.1403 |
| 75 | 48.50 | 53.61 | 0.7914 | 1.0637 | 0.2159 |
| 100 | 46.41 | 56.25 | 1.1412 | 1.3728 | 0.2786 |
| 125 | 43.59 | 59.49 | 1.4757 | 1.6266 | 0.3301 |
| 150 | 40.07 | 63.22 | 1.7914 | 1.8361 | 0.3726 |
| 200 | 31.09 | 71.86 | 2.3658 | 2.1529 | 0.4369 |
| 250 | 19.78 | 81.63 | 2.8711 | 2.3697 | 0.4809 |
| 300 | 6.43 | 92.19 | 3.3172 | 2.5193 | 0.5112 |
| 350 | −8.73 | 103.28 | 3.7138 | 2.6243 | 0.5326 |
| 400 | −25.51 | 114.76 | 4.0695 | 2.6998 | 0.5479 |
| 450 | −43.75 | 126.52 | 4.3908 | 2.7554 | 0.5592 |
| 500 | −63.31 | 138.48 | 4.6834 | 2.7973 | 0.5677 |
| 600 | −105.95 | 162.86 | 5.1989 | 2.8547 | 0.5793 |
| 700 | −152.70 | 187.62 | 5.6419 | 2.8910 | 0.5867 |
| 800 | −203.03 | 212.65 | 6.0297 | 2.9153 | 0.5916 |
| 900 | −256.50 | 237.85 | 6.3741 | 2.9323 | 0.5951 |
| 1000 | −312.78 | 263.17 | 6.6837 | 2.9446 | 0.5976 |

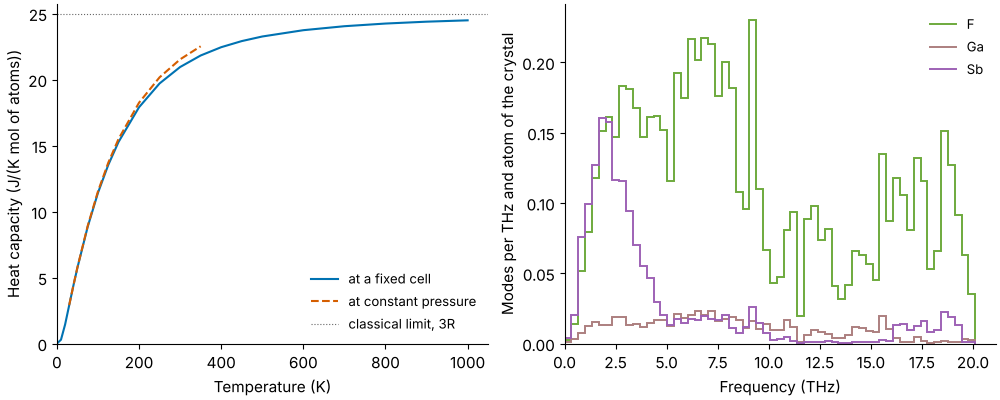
The lattice's heat capacity in S10 (left), and the density of the phonons from which it comes, divided among the elements by their shares of each mode's kinetic energy (right). The curve at constant pressure ends before the strain from warming passes 1.7% in the mean or 3% in one direction.

#### Stiffness

The cell was strained by ±0.6% in each of the six Voigt directions, with shears as engineering strains, and its atoms were relaxed each time. x, y and z are the Cartesian axes in which the conventional cell's unit vectors are a = (1.000, 0.000, 0.000), b = (−0.164, 0.986, −0.001), c = (−0.155, −0.171, 0.973). Stresses are in GPa, and positive in tension.

| Strain | xx | yy | zz | yz | xz | xy | Energy (meV/atom) | Largest shift (Å) |
| --- | --- | --- | --- | --- | --- | --- | --- | --- |
| +xx | 0.230 | 0.091 | 0.050 | 0.014 | −0.011 | −0.034 | 0.068 | 0.022 |
| −xx | −0.249 | −0.094 | −0.052 | −0.015 | 0.012 | 0.036 | 0.071 | 0.022 |
| +yy | 0.090 | 0.331 | 0.086 | 0.013 | −0.014 | −0.042 | 0.097 | 0.014 |
| −yy | −0.095 | −0.345 | −0.090 | −0.014 | 0.015 | 0.042 | 0.100 | 0.014 |
| +zz | 0.050 | 0.086 | 0.336 | 0.114 | −0.093 | −0.026 | 0.098 | 0.035 |
| −zz | −0.052 | −0.090 | −0.343 | −0.119 | 0.096 | 0.028 | 0.100 | 0.036 |
| +yz | 0.014 | 0.014 | 0.114 | 0.079 | −0.045 | 0.005 | 0.025 | 0.012 |
| −yz | −0.014 | −0.013 | −0.117 | −0.077 | 0.046 | −0.006 | 0.024 | 0.013 |
| +xz | −0.012 | −0.015 | −0.096 | −0.045 | 0.064 | −0.001 | 0.020 | 0.019 |
| −xz | 0.011 | 0.015 | 0.094 | 0.045 | −0.065 | 0.000 | 0.021 | 0.019 |
| +xy | −0.035 | −0.043 | −0.027 | 0.006 | −0.001 | 0.066 | 0.019 | 0.014 |
| −xy | 0.035 | 0.042 | 0.026 | −0.005 | 0.000 | −0.067 | 0.021 | 0.014 |

Each column of the stiffness is the difference between two such stresses over 0.012. So C₁₁ = (0.230 − (−0.249))/0.012 = 39.9 GPa. Making the matrix symmetric and giving it the relaxed structure's symmetry changes no entry by more than 0.1 GPa.

| C (GPa) | xx | yy | zz | yz | xz | xy |
| --- | --- | --- | --- | --- | --- | --- |
| xx | 39.9 | 15.4 | 8.5 | 2.4 | −1.9 | −5.9 |
| yy | 15.4 | 56.3 | 14.6 | 2.2 | −2.4 | −7.0 |
| zz | 8.5 | 14.6 | 56.6 | 19.3 | −15.8 | −4.4 |
| yz | 2.4 | 2.2 | 19.3 | 13.0 | −7.5 | 0.9 |
| xz | −1.9 | −2.4 | −15.8 | −7.5 | 10.7 | −0.1 |
| xy | −5.9 | −7.0 | −4.4 | 0.9 | −0.1 | 11.1 |

Its least eigenvalue is 4.0 GPa, so it resists every strain. Its inverse is the compliance S, and one over the sum of S's upper left nine entries is the static bulk modulus under even pressure, 13.6 GPa.

#### Grüneisen parameters

The force constants were calculated again in each of the twelve strained cells. A mode with eigenvector e and angular frequency ω then has γᵢ = −⟨e|∂D/∂εᵢ|e⟩/(2ω²) = −∂ln ω/∂εᵢ, where D is the dynamical matrix, and its volume parameter is the mean of γ along x, y and z. The optical modes at Γ are these. Modes within 0.005 THz share their mean. No separate long-range electric term is added to the phonons, so the splitting of longitudinal from transverse optical modes is missing at Γ and rough near it.

| Mode | THz | Mostly | γ xx | γ yy | γ zz | γ volume |
| --- | --- | --- | --- | --- | --- | --- |
| 4 | 0.71 | Sb 57% | −0.38 | −2.28 | −7.16 | −3.28 |
| 5 | 1.11 | Sb 47% | 2.29 | 0.85 | 1.47 | 1.54 |
| 6 | 1.45 | Sb 50% | 0.83 | 1.62 | 0.61 | 1.02 |
| 7 | 1.54 | Sb 59% | 0.19 | 1.24 | 1.18 | 0.87 |
| 8 | 1.79 | Sb 58% | 0.84 | 1.50 | 1.51 | 1.28 |
| 9 | 1.87 | Sb 54% | 1.58 | 0.93 | 2.55 | 1.69 |
| 10 | 1.88 | Sb 55% | 0.88 | 1.47 | 2.23 | 1.53 |
| 11 | 1.97 | Sb 65% | 0.24 | 1.17 | 2.23 | 1.22 |
| 12 | 2.09 | Sb 52% | 0.90 | 2.05 | −0.64 | 0.77 |
| 13 | 2.32 | F 66% | 2.34 | 0.02 | 2.81 | 1.72 |
| 14 | 2.37 | F 50% | 0.95 | 1.31 | 1.22 | 1.16 |
| 15 | 2.59 | F 62% | 0.58 | 1.91 | 1.35 | 1.28 |
| 16 | 2.76 | F 64% | 0.43 | 0.02 | 1.59 | 0.68 |
| 17 | 2.85 | F 66% | 1.10 | 1.75 | 1.84 | 1.56 |
| 18 | 2.96 | F 53% | 0.99 | 1.30 | 1.27 | 1.19 |
| 19 | 3.13 | F 83% | 1.68 | 0.77 | 0.61 | 1.02 |
| 20 | 3.36 | F 74% | 1.95 | 1.07 | −0.56 | 0.82 |
| 21 | 3.46 | F 73% | 1.50 | 1.55 | 0.25 | 1.10 |
| 22 | 3.59 | F 80% | 1.86 | 1.08 | 3.16 | 2.03 |
| 23 | 3.76 | F 69% | 1.68 | 1.50 | −0.27 | 0.97 |
| 24 | 3.86 | F 71% | 1.82 | 0.59 | 2.07 | 1.49 |
| 25 | 3.95 | F 58% | 0.25 | 1.39 | 1.14 | 0.93 |
| 26 | 4.13 | F 76% | 1.05 | 1.13 | 0.76 | 0.98 |
| 27 | 4.33 | F 71% | 0.62 | 0.99 | 0.44 | 0.69 |
| 28 | 4.38 | F 76% | 0.96 | 0.80 | 1.84 | 1.20 |
| 29 | 4.53 | F 77% | 0.65 | 1.67 | 0.68 | 1.00 |
| 30 | 4.88 | F 82% | 1.04 | 1.11 | 1.36 | 1.17 |
| 31 | 5.08 | F 89% | 0.47 | 1.26 | 1.26 | 1.00 |
| 32 | 5.23 | F 83% | 1.03 | 0.83 | 0.74 | 0.86 |
| 33 | 5.43 | F 82% | 0.39 | 0.92 | 1.09 | 0.80 |
| 34 | 5.55 | F 82% | 0.30 | 0.78 | 1.01 | 0.69 |
| 35 | 5.70 | F 86% | 0.26 | 0.86 | 0.41 | 0.51 |
| 36 | 5.86 | F 88% | 0.41 | 1.07 | 0.75 | 0.75 |
| 37 | 6.19 | F 80% | 0.51 | 0.71 | 0.87 | 0.70 |
| 38 | 6.25 | F 84% | 0.55 | 1.04 | 0.39 | 0.66 |
| 39 | 6.41 | F 86% | 0.13 | 0.46 | 0.58 | 0.39 |
| 40 | 6.51 | F 84% | 0.56 | 0.72 | 0.48 | 0.59 |
| 41 | 6.68 | F 84% | 0.30 | 0.31 | 0.17 | 0.26 |
| 42 | 6.76 | F 84% | 0.16 | 0.38 | 0.91 | 0.48 |
| 43 | 6.91 | F 88% | 0.39 | 0.74 | 0.28 | 0.47 |
| 44 | 7.01 | F 84% | 0.50 | 0.23 | 0.52 | 0.42 |
| 45 | 7.14 | F 81% | 0.43 | 0.53 | 1.08 | 0.68 |
| 46 | 7.29 | F 85% | 0.54 | 1.12 | 0.61 | 0.76 |
| 47 | 7.56 | F 85% | 0.50 | 0.40 | 1.34 | 0.74 |
| 48 | 7.60 | F 82% | 0.62 | 0.58 | 1.03 | 0.75 |
| 49 | 7.80 | F 79% | 0.46 | 0.39 | 0.43 | 0.43 |
| 50 | 7.90 | F 89% | 0.57 | 0.46 | 1.32 | 0.78 |
| 51 | 8.25 | F 86% | 0.32 | 0.56 | 0.95 | 0.61 |
| 52 | 8.41 | F 76% | 0.49 | 0.42 | 1.00 | 0.64 |
| 53 | 8.54 | F 77% | 0.57 | 0.58 | 1.09 | 0.75 |
| 54 | 8.94 | F 79% | 0.25 | 0.64 | 1.57 | 0.82 |
| 55 | 9.22 | F 80% | 0.33 | 0.68 | 1.57 | 0.86 |
| 56 | 9.27 | F 84% | 0.37 | 0.81 | 1.62 | 0.93 |
| 57 | 9.43 | F 66% | 0.30 | 0.55 | 1.00 | 0.61 |
| 58 | 9.54 | F 84% | 0.33 | 0.97 | 1.41 | 0.90 |
| 59 | 9.85 | F 83% | 0.67 | 1.40 | 0.94 | 1.00 |
| 60 | 10.29 | F 79% | 0.47 | 1.08 | 0.61 | 0.72 |
| 61 | 10.78 | F 77% | 0.48 | 0.75 | 0.97 | 0.73 |
| 62 | 11.48 | F 97% | 0.53 | 0.80 | 0.70 | 0.68 |
| 63 | 11.73 | F 93% | 0.99 | 1.27 | 1.24 | 1.17 |
| 64 | 12.21 | F 94% | 0.18 | 0.54 | 0.89 | 0.54 |
| 65 | 12.44 | F 92% | 0.30 | 0.61 | 1.62 | 0.84 |
| 66 | 12.66 | F 85% | 0.52 | 0.79 | 0.83 | 0.71 |
| 67 | 14.23 | F 89% | 0.62 | 1.02 | 0.61 | 0.75 |
| 68 | 14.53 | F 84% | −0.04 | 0.58 | 0.60 | 0.38 |
| 69 | 15.06 | F 86% | 0.17 | 0.44 | 0.67 | 0.42 |
| 70 | 15.66 | F 81% | −0.03 | 0.37 | 0.18 | 0.17 |
| 71 | 15.71 | F 90% | 0.54 | 0.74 | 0.34 | 0.54 |
| 72 | 15.78 | F 89% | −0.03 | 0.29 | 0.11 | 0.13 |
| 73 | 16.01 | F 87% | −0.69 | −0.21 | −0.31 | −0.40 |
| 74 | 16.23 | F 86% | −0.89 | −0.09 | −0.44 | −0.47 |
| 75 | 16.48 | F 88% | −0.54 | −0.41 | −0.18 | −0.38 |
| 76 | 16.83 | F 88% | −0.96 | 0.00 | −0.01 | −0.32 |
| 77 | 17.12 | F 87% | −0.47 | −0.06 | −0.17 | −0.23 |
| 78 | 17.31 | F 88% | −0.11 | 0.12 | 0.23 | 0.08 |
| 79 | 17.68 | F 88% | −0.19 | −0.01 | 0.15 | −0.02 |
| 80 | 18.05 | F 86% | −0.32 | −0.16 | 0.19 | −0.10 |
| 81 | 18.57 | F 85% | −0.06 | −0.08 | 0.06 | −0.03 |
| 82 | 18.78 | F 86% | −0.03 | 0.00 | −0.10 | −0.04 |
| 83 | 19.01 | F 86% | −0.03 | −0.18 | −0.06 | −0.09 |
| 84 | 19.67 | F 95% | 1.09 | 0.84 | 0.12 | 0.69 |

Over the whole mesh, with the branches numbered by frequency at each wave vector:

| Branch | Range (THz) | Mean γ | Its standard deviation | Heat capacity at 300 K (k) | Mostly |
| --- | --- | --- | --- | --- | --- |
| 1 | 0.57i to 1.16 | 0.43 | 1.25 | 0.966 | Sb 53% |
| 2 | 0.12 to 1.38 | 0.77 | 1.10 | 0.998 | Sb 54% |
| 3 | 0.27 to 1.50 | 0.63 | 0.89 | 0.997 | Sb 51% |
| 4 | 0.71 to 1.59 | 1.03 | 0.80 | 0.996 | Sb 49% |
| 5 | 1.02 to 1.72 | 1.35 | 0.34 | 0.996 | Sb 48% |
| 6 | 1.21 to 1.83 | 1.31 | 0.32 | 0.995 | Sb 50% |
| 7 | 1.32 to 1.95 | 1.32 | 0.27 | 0.994 | Sb 51% |
| 8 | 1.64 to 2.05 | 1.23 | 0.20 | 0.993 | Sb 49% |
| 9 | 1.79 to 2.14 | 1.33 | 0.23 | 0.992 | Sb 49% |
| 10 | 1.90 to 2.22 | 1.34 | 0.22 | 0.991 | Sb 51% |
| 11 | 1.94 to 2.30 | 1.36 | 0.18 | 0.990 | F 48% |
| 12 | 2.11 to 2.39 | 1.45 | 0.27 | 0.989 | Sb 49% |
| 13 | 2.25 to 2.52 | 1.39 | 0.28 | 0.988 | F 50% |
| 14 | 2.35 to 2.62 | 1.19 | 0.22 | 0.987 | F 51% |
| 15 | 2.54 to 2.76 | 1.22 | 0.20 | 0.985 | F 56% |
| 16 | 2.66 to 2.86 | 1.23 | 0.24 | 0.984 | F 59% |
| 17 | 2.72 to 3.03 | 1.21 | 0.21 | 0.983 | F 57% |
| 18 | 2.86 to 3.19 | 1.09 | 0.21 | 0.981 | F 60% |
| 19 | 2.96 to 3.27 | 1.09 | 0.22 | 0.979 | F 62% |
| 20 | 3.05 to 3.41 | 1.20 | 0.21 | 0.978 | F 66% |
| 21 | 3.22 to 3.54 | 1.17 | 0.20 | 0.976 | F 64% |
| 22 | 3.31 to 3.70 | 1.15 | 0.21 | 0.975 | F 67% |
| 23 | 3.45 to 3.83 | 0.97 | 0.17 | 0.972 | F 66% |
| 24 | 3.60 to 3.97 | 1.01 | 0.21 | 0.970 | F 68% |
| 25 | 3.87 to 4.08 | 0.92 | 0.21 | 0.967 | F 68% |
| 26 | 4.01 to 4.26 | 0.90 | 0.18 | 0.964 | F 70% |
| 27 | 4.12 to 4.40 | 0.96 | 0.17 | 0.962 | F 75% |
| 28 | 4.35 to 4.56 | 0.99 | 0.15 | 0.959 | F 78% |
| 29 | 4.50 to 4.78 | 0.89 | 0.14 | 0.956 | F 78% |
| 30 | 4.63 to 5.00 | 0.95 | 0.14 | 0.952 | F 81% |
| 31 | 4.82 to 5.23 | 0.92 | 0.11 | 0.948 | F 80% |
| 32 | 5.01 to 5.40 | 0.86 | 0.09 | 0.944 | F 83% |
| 33 | 5.31 to 5.60 | 0.78 | 0.09 | 0.938 | F 83% |
| 34 | 5.48 to 5.84 | 0.76 | 0.09 | 0.936 | F 84% |
| 35 | 5.63 to 5.96 | 0.73 | 0.12 | 0.932 | F 84% |
| 36 | 5.79 to 6.15 | 0.73 | 0.11 | 0.928 | F 83% |
| 37 | 5.94 to 6.23 | 0.65 | 0.10 | 0.924 | F 85% |
| 38 | 6.05 to 6.36 | 0.56 | 0.10 | 0.922 | F 86% |
| 39 | 6.22 to 6.49 | 0.54 | 0.17 | 0.918 | F 84% |
| 40 | 6.36 to 6.68 | 0.60 | 0.12 | 0.915 | F 82% |
| 41 | 6.56 to 6.80 | 0.44 | 0.11 | 0.910 | F 84% |
| 42 | 6.73 to 6.91 | 0.46 | 0.11 | 0.906 | F 85% |
| 43 | 6.83 to 7.04 | 0.42 | 0.10 | 0.903 | F 84% |
| 44 | 6.99 to 7.17 | 0.49 | 0.15 | 0.899 | F 84% |
| 45 | 7.10 to 7.29 | 0.67 | 0.12 | 0.896 | F 85% |
| 46 | 7.26 to 7.62 | 0.67 | 0.08 | 0.891 | F 81% |
| 47 | 7.40 to 7.68 | 0.72 | 0.07 | 0.887 | F 86% |
| 48 | 7.58 to 7.90 | 0.69 | 0.11 | 0.882 | F 83% |
| 49 | 7.75 to 8.03 | 0.54 | 0.09 | 0.878 | F 83% |
| 50 | 7.86 to 8.24 | 0.68 | 0.08 | 0.874 | F 87% |
| 51 | 8.01 to 8.32 | 0.75 | 0.07 | 0.869 | F 86% |
| 52 | 8.11 to 8.55 | 0.72 | 0.09 | 0.865 | F 86% |
| 53 | 8.35 to 8.75 | 0.81 | 0.14 | 0.857 | F 81% |
| 54 | 8.69 to 9.05 | 0.81 | 0.07 | 0.847 | F 80% |
| 55 | 9.00 to 9.30 | 0.84 | 0.10 | 0.839 | F 85% |
| 56 | 9.11 to 9.40 | 0.83 | 0.08 | 0.836 | F 84% |
| 57 | 9.26 to 9.54 | 0.80 | 0.04 | 0.832 | F 82% |
| 58 | 9.36 to 9.88 | 0.85 | 0.05 | 0.826 | F 83% |
| 59 | 9.72 to 10.20 | 0.75 | 0.08 | 0.812 | F 75% |
| 60 | 10.22 to 10.93 | 0.85 | 0.07 | 0.793 | F 79% |
| 61 | 10.57 to 11.23 | 0.78 | 0.05 | 0.780 | F 79% |
| 62 | 11.03 to 11.58 | 0.80 | 0.06 | 0.767 | F 91% |
| 63 | 11.75 to 12.23 | 0.90 | 0.19 | 0.744 | F 92% |
| 64 | 11.98 to 12.67 | 0.67 | 0.23 | 0.734 | F 90% |
| 65 | 12.43 to 13.02 | 0.68 | 0.11 | 0.717 | F 91% |
| 66 | 12.63 to 13.96 | 0.76 | 0.10 | 0.703 | F 90% |
| 67 | 13.26 to 14.36 | 0.69 | 0.11 | 0.674 | F 87% |
| 68 | 14.13 to 14.77 | 0.40 | 0.08 | 0.654 | F 83% |
| 69 | 14.54 to 15.29 | 0.40 | 0.07 | 0.636 | F 84% |
| 70 | 15.33 to 15.70 | 0.30 | 0.10 | 0.615 | F 81% |
| 71 | 15.41 to 15.78 | 0.27 | 0.16 | 0.608 | F 90% |
| 72 | 15.79 to 16.16 | 0.30 | 0.10 | 0.594 | F 87% |
| 73 | 16.05 to 16.50 | −0.31 | 0.09 | 0.584 | F 87% |
| 74 | 16.25 to 16.84 | −0.32 | 0.07 | 0.574 | F 87% |
| 75 | 16.51 to 17.22 | −0.19 | 0.14 | 0.563 | F 88% |
| 76 | 16.85 to 17.33 | 0.00 | 0.14 | 0.551 | F 89% |
| 77 | 17.14 to 17.71 | −0.13 | 0.14 | 0.541 | F 87% |
| 78 | 17.30 to 17.89 | −0.12 | 0.11 | 0.534 | F 86% |
| 79 | 17.69 to 18.56 | −0.10 | 0.04 | 0.512 | F 86% |
| 80 | 18.07 to 18.67 | −0.08 | 0.02 | 0.506 | F 86% |
| 81 | 18.44 to 18.92 | −0.07 | 0.03 | 0.498 | F 86% |
| 82 | 18.78 to 19.13 | −0.04 | 0.02 | 0.488 | F 86% |
| 83 | 19.00 to 19.44 | −0.01 | 0.04 | 0.481 | F 86% |
| 84 | 19.66 to 20.11 | 0.64 | 0.03 | 0.461 | F 92% |

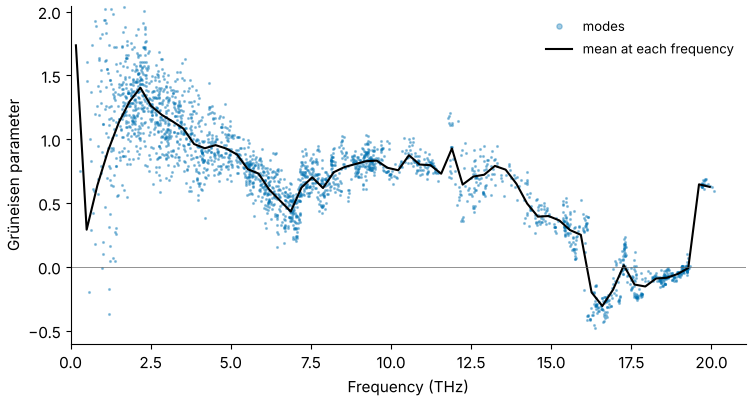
The volume Grüneisen parameters of 2,500 modes of S10 picked at random from the mesh, of which 19 lie outside the plot. A positive one softens as the crystal swells. Modes with a negative one hold 8.2% of the heat capacity at 300 K.

#### Expansion to first order

Warming at a fixed cell builds up a thermal pressure, positive in compression, whose slope with temperature is Σ c·γᵢ/V over the modes, where c is a mode's heat capacity. Letting the cell yield turns that into α = S·Σ c·γ/V. At 300 K, Cv = 2.5193 k per atom and V = 15.530 Å³ per atom, so Cv/V = 2.2396 MPa/K.

| Direction | γ, weighted by heat capacity | Thermal pressure's slope (MPa/K) | α (10⁻⁶/K) |
| --- | --- | --- | --- |
| xx | 0.784 | 1.755 | 39.33 |
| yy | 0.757 | 1.696 | 13.37 |
| zz | 0.817 | 1.831 | 69.94 |
| yz | 0.011 | 0.024 | −93.59 |
| xz | −0.047 | −0.105 | 38.29 |
| xy | −0.053 | −0.118 | 54.35 |

The first three add up to a volume coefficient of 122.6×10⁻⁶/K, and the shears are engineering strains. The tensor's principal values are −29.0, 55.1, 96.6×10⁻⁶/K. Zero-point motion alone swells the static cell by 1.28% in volume. The heat capacity at constant pressure adds T·V·α·C·α, which is 0.0699 k per atom at 300 K.

| T (K) | γ = αBV/Cv | α along a (10⁻⁶/K) | along b | along c | α volume | Volume over the static one (%) | Cp (J/(K mol of atoms)) |
| --- | --- | --- | --- | --- | --- | --- | --- |
| 30 | 1.474 | 15.00 | −2.62 | 20.07 | 33.74 | 1.314 | 2.915 |
| 40 | 1.386 | 20.05 | −2.67 | 29.43 | 47.59 | 1.355 | 4.377 |
| 50 | 1.303 | 23.83 | −2.39 | 37.14 | 58.91 | 1.409 | 5.770 |
| 75 | 1.139 | 29.87 | −1.19 | 50.88 | 79.24 | 1.583 | 8.906 |
| 100 | 1.031 | 33.31 | 0.10 | 59.78 | 92.58 | 1.799 | 11.526 |
| 125 | 0.956 | 35.41 | 1.25 | 65.78 | 101.70 | 2.043 | 13.691 |
| 150 | 0.900 | 36.76 | 2.23 | 69.89 | 108.07 | 2.305 | 15.491 |
| 200 | 0.823 | 38.23 | 3.71 | 74.78 | 115.87 | 2.867 | 18.245 |
| 250 | 0.775 | 38.95 | 4.69 | 77.33 | 120.12 | 3.458 | 20.167 |
| 300 | 0.744 | 39.34 | 5.34 | 78.79 | 122.64 | 4.066 | 21.527 |
| 350 | 0.724 | 39.57 | 5.80 | 79.68 | 124.23 | 4.683 | 22.516 |

Under 30 K the mesh is too coarse for the few modes that count. By 400 K the strain from warming has passed 1.7% in the mean or 3% in one direction, and a theory of first order gives no value.

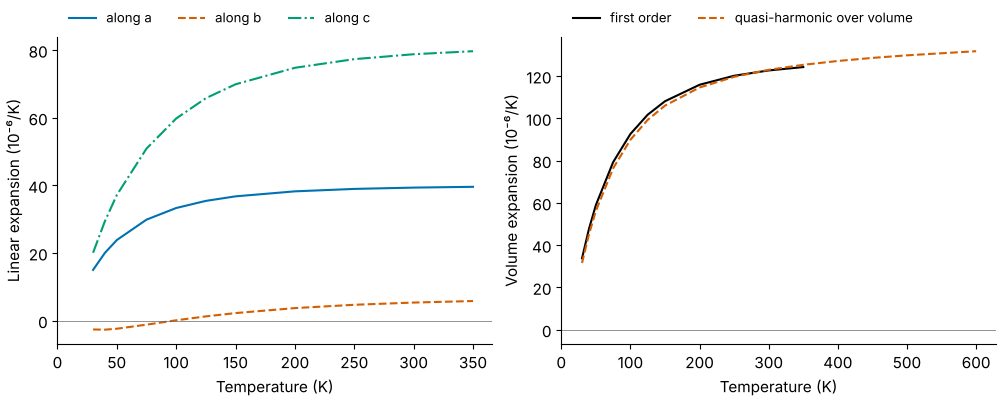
The coefficients of thermal expansion of S10, along the conventional cell's axes to first order (left) and of its volume (right). The first-order curves end before the strain from warming passes 1.7% in the mean or 3% in one direction. The quasi-harmonic curve ends where its least free energy leaves the volumes in the fit, or at 1,000 K.

#### The quasi-harmonic approximation over volume

At each of these volumes the cell's shape and the atoms were relaxed in the static potential, and the phonons were calculated again. Energies are in meV per atom, the static one being measured from the static minimum.

| Change (%) | Volume (Å³/atom) | Static energy | Static pressure (GPa) | Lowest mode (THz) | Mean (THz) | Phonons' free energy at 0 K | 300 K | 600 K | 900 K | In the fit |
| --- | --- | --- | --- | --- | --- | --- | --- | --- | --- | --- |
| −3.5 | 14.987 | 0.90 | 0.562 | 0.54i | 8.240 | 51.12 | 8.40 | −102.16 | −250.86 | yes |
| −2.0 | 15.220 | 0.28 | 0.297 | 0.55i | 8.196 | 50.85 | 7.57 | −103.76 | −253.25 | yes |
| −1.0 | 15.375 | 0.07 | 0.141 | 0.56i | 8.167 | 50.66 | 6.97 | −104.91 | −254.95 | yes |
| 0.0 | 15.530 | 0.00 | 0.000 | 0.58i | 8.139 | 50.49 | 6.43 | −105.95 | −256.50 | yes |
| 1.0 | 15.686 | 0.06 | −0.130 | 0.58i | 8.113 | 50.33 | 5.94 | −106.89 | −257.89 | yes |
| 2.0 | 15.841 | 0.25 | −0.252 | 0.58i | 8.087 | 50.17 | 5.45 | −107.83 | −259.29 | yes |
| 3.5 | 16.074 | 0.75 | −0.429 | 0.59i | 8.049 | 49.93 | 4.75 | −109.17 | −261.28 | yes |
| 5.0 | 16.307 | 1.49 | −0.598 | 0.59i | 8.009 | 49.69 | 4.02 | −110.56 | −263.35 | yes |
| 7.0 | 16.617 | 2.86 | −0.814 | 0.59i | 7.955 | 49.35 | 2.99 | −112.55 | −266.31 | yes |
| 9.5 | 17.006 | 5.15 | −1.068 | 0.60i | 7.891 | 48.95 | 1.76 | −114.90 | −269.81 | yes |

Modes that are imaginary or under 0.1 THz are left out of the sums, and take their entropy with them. So the fit uses the longest run of volumes round the static one in which a real lowest mode keeps a third of its frequency, the share that is left out changes by under 0.05%, the cell relaxed, and the results lie on smooth curves.

The static energy is fitted by a third-order Birch–Murnaghan curve, which gives the calculated pressures within 0.04 GPa, and the phonons' free energy by a parabola, which misses it at 300 K by at most 0.066 meV per atom. Their sum F is least at the equilibrium volume. There B = V·∂²F/∂V², α = (∂s/∂V)/B with s the entropy, and Cp = Cv + T·V·B·α².

| T (K) | Volume (Å³/atom) | B (GPa) | α volume (10⁻⁶/K) | The same to first order | Cp (J/(K mol of atoms)) |
| --- | --- | --- | --- | --- | --- |
| 0 | 15.7434 | 13.2 | 0.0 | 0.0 | 0.000 |
| 50 | 15.7631 | 13.2 | 56.1 | 58.9 | 5.853 |
| 75 | 15.7893 | 13.1 | 76.3 | 79.2 | 8.994 |
| 100 | 15.8226 | 13.1 | 89.9 | 92.6 | 11.613 |
| 125 | 15.8600 | 13.0 | 99.3 | 101.7 | 13.774 |
| 150 | 15.9009 | 12.9 | 106.0 | 108.1 | 15.567 |
| 200 | 15.9892 | 12.8 | 114.6 | 115.9 | 18.303 |
| 250 | 16.0831 | 12.6 | 119.6 | 120.1 | 20.209 |
| 300 | 16.1810 | 12.4 | 122.9 | 122.6 | 21.556 |
| 350 | 16.2819 | 12.3 | 125.3 | 124.2 | 22.534 |
| 400 | 16.3849 | 12.1 | 127.1 | none | 23.267 |
| 450 | 16.4899 | 12.0 | 128.6 | none | 23.834 |
| 500 | 16.5969 | 11.8 | 129.8 | none | 24.288 |
| 600 | 16.8154 | 11.5 | 131.7 | none | 24.978 |

By 700 K the least free energy has left the volumes in the fit, and no value is given.

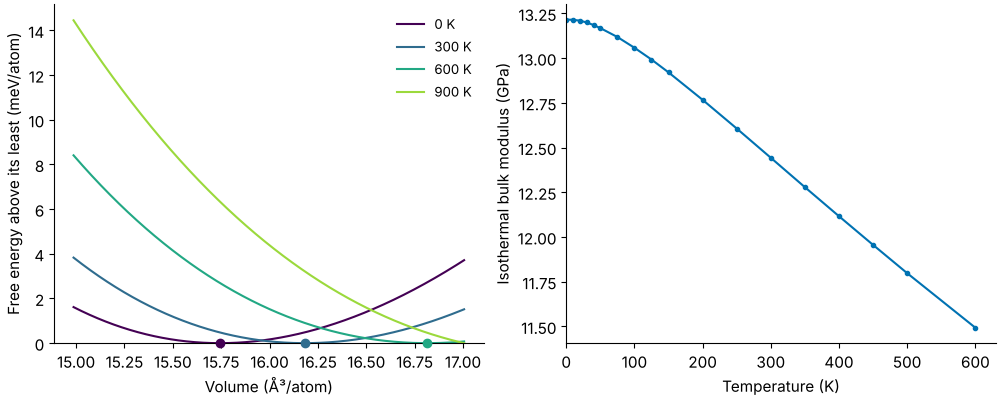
The fitted quasi-harmonic free energy of S10 against volume, each curve measured from its own lowest value, with a dot on each minimum that lies inside the range (left). The bulk modulus is the curvature at the minimum (right).

#### Error bars

The first-order calculation was repeated with a supercell of 1008 atoms, a mesh of 10×6×4 and strains of ±1.0%. Its lowest mode is 0.60i THz. At 300 K the two runs give the following.

| Run | α along a (10⁻⁶/K) | along b | along c | α volume | γ = αBV/Cv | Static B (GPa) | Cp (J/(K mol of atoms)) | Entropy (J/(K mol of atoms)) |
| --- | --- | --- | --- | --- | --- | --- | --- | --- |
| Main | 39.34 | 5.34 | 78.79 | 122.64 | 0.74 | 13.59 | 21.53 | 27.58 |
| Repeated | 39.94 | 6.50 | 78.50 | 124.20 | 0.75 | 13.54 | 21.53 | 27.55 |

The fit over volume was repeated without an outer volume.

| Fit | B (GPa) | α volume (10⁻⁶/K) |
| --- | --- | --- |
| All volumes | 12.44 | 122.94 |
| Without the smallest | 12.17 | 125.39 |
| Without the largest | 12.52 | 119.22 |

| Value | Source | Arithmetic | Change |
| --- | --- | --- | --- |
| Volume expansion, first order (10⁻⁶/K) | supercell, mesh and strain | 124.20 − 122.64 | 1.56 |
| Volume expansion, first order (10⁻⁶/K) | the two theories | 122.94 − 122.64 | 0.30 |
| Volume expansion, quasi-harmonic over volume (10⁻⁶/K) | the two theories | 122.64 − 122.94 | −0.30 |
| Volume expansion, quasi-harmonic over volume (10⁻⁶/K) | the fit's range | 119.22 − 122.94 | −3.72 |
| Grüneisen parameter, αBV/Cv | supercell, mesh and strain | 0.75 − 0.74 | 0.01 |
| Grüneisen parameter, αBV/Cv | the two theories | 0.30 × 0.0061, which is BV/Cv in 10⁶ K | 0.00 |
| Cp (J/(K mol of atoms)) | supercell, mesh and strain | 21.53 − 21.53 | 0.00 |
| Cp (J/(K mol of atoms)) | the expansion's bar | 2 × 1.59/180.73 × 0.58, which is Cp − Cv; 180.73 is the sum of the principal expansions without their signs | 0.01 |
| Vibrational entropy (J/(K mol of atoms)) | supercell, mesh and strain | 27.55 − 27.58 | −0.03 |
| Static bulk modulus (GPa) | supercell, mesh and strain | 13.54 − 13.59 | −0.05 |
| Bulk modulus, quasi-harmonic over volume (GPa) | the fit's range | 12.17 − 12.44 | −0.27 |

A value's bar is the root of the sum of the squares of its changes, and at least one in the last place that is printed.

### The polymorph's values

| At 300 K | Value | Error bar | The bar covers |
| --- | --- | --- | --- |
| Volume expansion, first order (10⁻⁶/K) | 122.6 | ±1.6 | supercell, mesh and strain; the two theories |
| Volume expansion, quasi-harmonic over volume (10⁻⁶/K) | 122.9 | ±3.7 | the two theories; the fit's range |
| Grüneisen parameter, αBV/Cv | 0.74 | ±0.01 | supercell, mesh and strain; the two theories |
| Cp (J/(K mol of atoms)) | 21.53 | ±0.01 | supercell, mesh and strain; the expansion's bar |
| Vibrational entropy (J/(K mol of atoms)) | 27.58 | ±0.03 | supercell, mesh and strain |
| Static bulk modulus (GPa) | 13.6 | ±0.1 | supercell, mesh and strain |
| Bulk modulus, quasi-harmonic over volume (GPa) | 12.4 | ±0.3 | the fit's range |
| Cp (J/(g K)) | 0.525 | ±0.001 | supercell, mesh and strain; the expansion's bar |
| Debye temperature of the hot limit, from the mean square frequency (K) | 609 | not calculated | nothing |

The linear expansion of S10 at 300 K, to first order and in 10⁻⁶/K, is:

| Run | Along a | Along b | Along c | Least principal value | Middle | Greatest |
| --- | --- | --- | --- | --- | --- | --- |
| Main | 39.3 | 5.3 | 78.8 | −29.0 | 55.1 | 96.6 |
| Repeated with other settings | 39.9 | 6.5 | 78.5 | −28.5 | 56.4 | 96.4 |

As a test, six supercells were drawn from the harmonic phonons' own distribution of displacements, with zero-point motion. This is the rms force that the harmonic constants miss in them, as a share of the whole, at the first of 100, 300 and 600 K where it passes 40%. The test's supercell is smaller than the phonons', and has harmonic constants of its own. A large share need not shift an element's mean frequency much.

| T (K) | All atoms of S10 | F | Ga | Sb |
| --- | --- | --- | --- | --- |
| 600 | 46% | 46% | 35% | 49% |

No bar covers anharmonicity beyond the quasi-harmonic level or the functional's error. With the force constants interpolated between the supercell's own wave vectors, S10 has imaginary modes down to 0.62i THz, which are left out of any sum that meets them. At q = (0, −2/11, 1/11) in the conventional cell's reciprocal axes, interpolation gives 0.62i THz, and a supercell that holds that wave vector gives 0.22 THz. So that mode is an artefact of the interpolation. False softness tends to overstate the atoms' thermal motion, and makes other values that hang on the lowest modes less sure. In S10 46% of the rms force at 600 K isn't harmonic, so its values at that temperature and above are rough. No separate long-range electric term is added to the phonons, so the splitting of longitudinal from transverse optical modes is missing at Γ and rough near it. Values above room temperature assume that the phase survives.

## Thermal conductivity of the lattice of polymorph S10

The phonons here are calculated in the learned interatomic potential that was used for the structure search.

Phonons carry heat in two ways. Each mode travels as a particle until it is scattered, which gives κ = Σ c·v·v·τ/V from its heat capacity c, group velocity v and lifetime τ. Where branches lie closer together than their widths, heat also passes between them like a wave. That second part, the coherence, comes from the terms of the Green–Kubo formula that join two different branches at one wave vector, each weighted by a Lorentzian of their difference in frequency with the sum of their widths. It is negligible in simple crystals, but its share grows with temperature, and it can dominate in large or soft cells. Both need the modes' widths, and so the cubic part of the energy.

### Polymorph S10

The structure (28 atoms in the primitive cell) is at rest in the potential, and its harmonic constants come from a supercell of 2436 atoms.

#### How anharmonic it is

Six supercells were drawn at each temperature from the harmonic phonons' own distribution of displacements, with zero-point motion and without modes under 0.3 THz. The measure is the rms of the force that the harmonic constants miss, over the rms of the whole force. The test's supercell is smaller than the phonons', and has harmonic constants of its own. Perturbation theory is taken here to be rough where that passes 0.4.

| T (K) | All atoms | F | Ga | Sb |
| --- | --- | --- | --- | --- |
| 100 | 0.225 | 0.218 | 0.243 | 0.231 |
| 300 | 0.335 | 0.335 | 0.308 | 0.346 |
| 600 | 0.459 | 0.464 | 0.351 | 0.488 |

#### Third-order force constants

Each atom of the primitive cell was moved by ±0.03 Å along each axis, together with each atom within 5.22 Å of it, in a supercell of 140 atoms. That took 40,608 supercells. From the force F on a third atom, Φ = −[F(+,+) − F(+,−) − F(−,+) + F(−,−)]/(4h²), where h is the step. The constants were kept for the 22,336 ordered sets of three atoms, the first in the primitive cell, that all lie within that range of one another. They should not depend on the order of the three, and averaging over the orders changed them by 0.32%. They should also sum to zero over any one atom, since moving the whole crystal costs nothing. The cut-off breaks that rule slightly, and restoring it changed them by 0.85%.

#### Widths

A mode decays into two others, or merges with one, at a rate given by the golden rule, and its width is that rate over 2π. The sum runs over a mesh of 200 wave vectors, of which 102 are distinct, with tetrahedra for the conservation of energy. Natural isotopes add a width that doesn't depend on temperature. Widths here are full widths in THz, and a lifetime is τ = 1/(2π × width). These are the optical modes at Γ. The rule fails for a mode that is wider than its frequency, and overstates the isotopes' width in a flat branch. No separate long-range electric term is added to the phonons, so the splitting of longitudinal from transverse optical modes is missing at Γ and rough near it.

| Mode | THz | Width at 100 K | 300 K | 600 K | From isotopes | Lifetime at 300 K (ps) |
| --- | --- | --- | --- | --- | --- | --- |
| 4 | 0.71 | 0.0289 | 0.0950 | 0.1920 | 0.0000 | 1.68 |
| 5 | 1.11 | 0.0272 | 0.0898 | 0.1817 | 0.0000 | 1.77 |
| 6 | 1.45 | 0.0202 | 0.0697 | 0.1420 | 0.0000 | 2.28 |
| 7 | 1.54 | 0.0278 | 0.0959 | 0.1956 | 0.0001 | 1.66 |
| 8 | 1.79 | 0.0258 | 0.0887 | 0.1809 | 0.0001 | 1.79 |
| 9 | 1.87 | 0.0320 | 0.1076 | 0.2188 | 0.0001 | 1.48 |
| 10 | 1.88 | 0.0410 | 0.1368 | 0.2777 | 0.0001 | 1.16 |
| 11 | 1.97 | 0.0308 | 0.1078 | 0.2204 | 0.0001 | 1.47 |
| 12 | 2.09 | 0.0541 | 0.1801 | 0.3652 | 0.0001 | 0.883 |
| 13 | 2.32 | 0.0425 | 0.1382 | 0.2801 | 0.0001 | 1.15 |
| 14 | 2.37 | 0.0420 | 0.1399 | 0.2842 | 0.0001 | 1.14 |
| 15 | 2.59 | 0.0417 | 0.1441 | 0.2940 | 0.0000 | 1.10 |
| 16 | 2.76 | 0.0482 | 0.1650 | 0.3364 | 0.0001 | 0.964 |
| 17 | 2.85 | 0.0525 | 0.1778 | 0.3624 | 0.0001 | 0.894 |
| 18 | 2.96 | 0.0742 | 0.2439 | 0.4945 | 0.0001 | 0.652 |
| 19 | 3.13 | 0.0830 | 0.2680 | 0.5421 | 0.0000 | 0.594 |
| 20 | 3.36 | 0.1064 | 0.3425 | 0.6931 | 0.0001 | 0.465 |
| 21 | 3.46 | 0.0988 | 0.3144 | 0.6356 | 0.0001 | 0.506 |
| 22 | 3.59 | 0.1088 | 0.3590 | 0.7311 | 0.0000 | 0.443 |
| 23 | 3.76 | 0.0922 | 0.3052 | 0.6215 | 0.0001 | 0.521 |
| 24 | 3.86 | 0.1023 | 0.3232 | 0.6531 | 0.0001 | 0.492 |
| 25 | 3.95 | 0.0714 | 0.2538 | 0.5234 | 0.0001 | 0.627 |
| 26 | 4.13 | 0.0956 | 0.3122 | 0.6378 | 0.0002 | 0.509 |
| 27 | 4.33 | 0.0934 | 0.3096 | 0.6318 | 0.0001 | 0.514 |
| 28 | 4.38 | 0.0746 | 0.2569 | 0.5266 | 0.0000 | 0.619 |
| 29 | 4.53 | 0.1182 | 0.3944 | 0.8058 | 0.0000 | 0.404 |
| 30 | 4.88 | 0.0784 | 0.2627 | 0.5383 | 0.0001 | 0.606 |
| 31 | 5.08 | 0.1130 | 0.3582 | 0.7272 | 0.0000 | 0.444 |
| 32 | 5.23 | 0.0917 | 0.3091 | 0.6344 | 0.0001 | 0.515 |
| 33 | 5.43 | 0.0803 | 0.2799 | 0.5785 | 0.0002 | 0.568 |
| 34 | 5.55 | 0.0856 | 0.2894 | 0.5954 | 0.0001 | 0.550 |
| 35 | 5.70 | 0.0881 | 0.2956 | 0.6058 | 0.0002 | 0.538 |
| 36 | 5.86 | 0.0962 | 0.3141 | 0.6409 | 0.0000 | 0.507 |
| 37 | 6.19 | 0.0850 | 0.2892 | 0.5949 | 0.0003 | 0.550 |
| 38 | 6.25 | 0.0749 | 0.2482 | 0.5074 | 0.0002 | 0.641 |
| 39 | 6.41 | 0.0673 | 0.2210 | 0.4524 | 0.0001 | 0.720 |
| 40 | 6.51 | 0.0642 | 0.2174 | 0.4479 | 0.0004 | 0.731 |
| 41 | 6.68 | 0.0821 | 0.2663 | 0.5447 | 0.0002 | 0.597 |
| 42 | 6.76 | 0.0683 | 0.2240 | 0.4582 | 0.0000 | 0.710 |
| 43 | 6.91 | 0.0725 | 0.2374 | 0.4864 | 0.0001 | 0.670 |
| 44 | 7.01 | 0.0580 | 0.1838 | 0.3742 | 0.0000 | 0.866 |
| 45 | 7.14 | 0.0967 | 0.3081 | 0.6281 | 0.0004 | 0.516 |
| 46 | 7.29 | 0.0943 | 0.3077 | 0.6321 | 0.0000 | 0.517 |
| 47 | 7.56 | 0.0960 | 0.3181 | 0.6526 | 0.0001 | 0.500 |
| 48 | 7.60 | 0.1049 | 0.3272 | 0.6665 | 0.0002 | 0.486 |
| 49 | 7.80 | 0.0621 | 0.1929 | 0.3930 | 0.0007 | 0.822 |
| 50 | 7.90 | 0.0954 | 0.2981 | 0.6070 | 0.0001 | 0.534 |
| 51 | 8.25 | 0.0825 | 0.2481 | 0.5021 | 0.0004 | 0.640 |
| 52 | 8.41 | 0.1284 | 0.3866 | 0.7844 | 0.0004 | 0.411 |
| 53 | 8.54 | 0.1123 | 0.3467 | 0.7093 | 0.0005 | 0.458 |
| 54 | 8.94 | 0.1412 | 0.4394 | 0.8978 | 0.0023 | 0.360 |
| 55 | 9.22 | 0.1278 | 0.3908 | 0.7950 | 0.0004 | 0.407 |
| 56 | 9.27 | 0.1447 | 0.4098 | 0.8225 | 0.0004 | 0.388 |
| 57 | 9.43 | 0.1513 | 0.4192 | 0.8402 | 0.0015 | 0.378 |
| 58 | 9.54 | 0.1634 | 0.4602 | 0.9234 | 0.0002 | 0.346 |
| 59 | 9.85 | 0.2169 | 0.6497 | 1.3231 | 0.0003 | 0.245 |
| 60 | 10.29 | 0.1497 | 0.4216 | 0.8482 | 0.0010 | 0.377 |
| 61 | 10.78 | 0.1888 | 0.5090 | 1.0168 | 0.0010 | 0.312 |
| 62 | 11.48 | 0.1604 | 0.4775 | 0.9740 | 0.0000 | 0.333 |
| 63 | 11.73 | 0.2272 | 0.6374 | 1.2890 | 0.0000 | 0.250 |
| 64 | 12.21 | 0.2530 | 0.6311 | 1.2463 | 0.0003 | 0.252 |
| 65 | 12.44 | 0.3025 | 0.7356 | 1.4450 | 0.0000 | 0.216 |
| 66 | 12.66 | 0.2618 | 0.6421 | 1.2645 | 0.0007 | 0.248 |
| 67 | 14.23 | 0.2571 | 0.5928 | 1.1537 | 0.0003 | 0.268 |
| 68 | 14.53 | 0.2877 | 0.6380 | 1.2309 | 0.0016 | 0.249 |
| 69 | 15.06 | 0.3070 | 0.6805 | 1.3145 | 0.0010 | 0.234 |
| 70 | 15.66 | 0.3234 | 0.6684 | 1.2707 | 0.0007 | 0.238 |
| 71 | 15.71 | 0.2497 | 0.5621 | 1.0908 | 0.0005 | 0.283 |
| 72 | 15.78 | 0.2444 | 0.5134 | 0.9779 | 0.0001 | 0.310 |
| 73 | 16.01 | 0.0618 | 0.1701 | 0.3396 | 0.0001 | 0.935 |
| 74 | 16.23 | 0.0882 | 0.2254 | 0.4447 | 0.0001 | 0.706 |
| 75 | 16.48 | 0.0520 | 0.1438 | 0.2869 | 0.0001 | 1.11 |
| 76 | 16.83 | 0.0800 | 0.1893 | 0.3686 | 0.0001 | 0.840 |
| 77 | 17.12 | 0.0992 | 0.2307 | 0.4465 | 0.0001 | 0.690 |
| 78 | 17.31 | 0.2002 | 0.4012 | 0.7549 | 0.0003 | 0.396 |
| 79 | 17.68 | 0.1541 | 0.3268 | 0.6217 | 0.0004 | 0.486 |
| 80 | 18.05 | 0.1199 | 0.2465 | 0.4648 | 0.0002 | 0.645 |
| 81 | 18.57 | 0.1483 | 0.2934 | 0.5480 | 0.0008 | 0.541 |
| 82 | 18.78 | 0.1626 | 0.3017 | 0.5560 | 0.0002 | 0.527 |
| 83 | 19.01 | 0.0972 | 0.1982 | 0.3715 | 0.0006 | 0.801 |
| 84 | 19.67 | 0.3318 | 0.5711 | 1.0329 | 0.0000 | 0.279 |

Over the whole mesh at 300 K, with the branches numbered by frequency and the means weighted by heat capacity:

| Branch | Mean THz | Heat capacity (kJ/(m³ K)) | Mean speed (km/s) | Mean width (THz) | Particle conductivity (mW/(m K)) |
| --- | --- | --- | --- | --- | --- |
| 1 | 0.83 | 29.8 | 1.233 | 0.0945 | 89.5 |
| 2 | 0.99 | 31.5 | 1.131 | 0.0905 | 48.1 |
| 3 | 1.15 | 31.5 | 1.014 | 0.1204 | 32.0 |
| 4 | 1.29 | 31.6 | 0.954 | 0.1274 | 25.6 |
| 5 | 1.44 | 31.6 | 0.833 | 0.1181 | 17.1 |
| 6 | 1.60 | 31.6 | 0.705 | 0.1134 | 11.8 |
| 7 | 1.72 | 31.5 | 0.660 | 0.1182 | 9.8 |
| 8 | 1.86 | 31.5 | 0.518 | 0.1279 | 5.0 |
| 9 | 1.96 | 31.5 | 0.484 | 0.1416 | 3.8 |
| 10 | 2.05 | 31.5 | 0.453 | 0.1409 | 3.2 |
| 11 | 2.16 | 31.4 | 0.518 | 0.1510 | 4.2 |
| 12 | 2.27 | 31.4 | 0.430 | 0.1668 | 2.6 |
| 13 | 2.39 | 31.4 | 0.444 | 0.1663 | 3.0 |
| 14 | 2.51 | 31.3 | 0.406 | 0.1843 | 1.9 |
| 15 | 2.65 | 31.3 | 0.367 | 0.1805 | 1.5 |
| 16 | 2.76 | 31.2 | 0.386 | 0.2240 | 1.4 |
| 17 | 2.87 | 31.2 | 0.459 | 0.1994 | 2.2 |
| 18 | 2.99 | 31.2 | 0.508 | 0.2141 | 2.6 |
| 19 | 3.13 | 31.1 | 0.466 | 0.2339 | 1.9 |
| 20 | 3.24 | 31.0 | 0.425 | 0.2461 | 1.5 |
| 21 | 3.36 | 31.0 | 0.454 | 0.2553 | 1.7 |
| 22 | 3.46 | 30.9 | 0.504 | 0.2664 | 1.9 |
| 23 | 3.63 | 30.9 | 0.525 | 0.2772 | 2.0 |
| 24 | 3.79 | 30.8 | 0.505 | 0.2732 | 1.9 |
| 25 | 3.98 | 30.7 | 0.495 | 0.2988 | 1.7 |
| 26 | 4.13 | 30.6 | 0.437 | 0.2992 | 1.4 |
| 27 | 4.30 | 30.5 | 0.420 | 0.3017 | 1.2 |
| 28 | 4.45 | 30.4 | 0.430 | 0.3027 | 1.3 |
| 29 | 4.62 | 30.3 | 0.606 | 0.2878 | 2.6 |
| 30 | 4.81 | 30.2 | 0.618 | 0.3085 | 2.4 |
| 31 | 5.00 | 30.1 | 0.580 | 0.3168 | 2.4 |
| 32 | 5.23 | 30.0 | 0.529 | 0.3203 | 1.8 |
| 33 | 5.48 | 29.8 | 0.486 | 0.2981 | 1.6 |
| 34 | 5.60 | 29.7 | 0.444 | 0.2946 | 1.5 |
| 35 | 5.76 | 29.6 | 0.547 | 0.2874 | 2.1 |
| 36 | 5.95 | 29.5 | 0.466 | 0.2864 | 1.4 |
| 37 | 6.09 | 29.4 | 0.433 | 0.2753 | 1.3 |
| 38 | 6.20 | 29.3 | 0.428 | 0.2730 | 1.3 |
| 39 | 6.37 | 29.1 | 0.392 | 0.2641 | 1.1 |
| 40 | 6.49 | 29.0 | 0.480 | 0.2691 | 1.8 |
| 41 | 6.67 | 28.9 | 0.354 | 0.2665 | 0.9 |
| 42 | 6.82 | 28.8 | 0.355 | 0.2437 | 1.0 |
| 43 | 6.94 | 28.7 | 0.319 | 0.2363 | 0.8 |
| 44 | 7.08 | 28.6 | 0.311 | 0.2503 | 0.7 |
| 45 | 7.20 | 28.5 | 0.323 | 0.2826 | 0.7 |
| 46 | 7.38 | 28.3 | 0.408 | 0.3160 | 1.1 |
| 47 | 7.52 | 28.2 | 0.338 | 0.3207 | 0.7 |
| 48 | 7.71 | 28.0 | 0.406 | 0.3236 | 0.9 |
| 49 | 7.87 | 27.9 | 0.304 | 0.2604 | 0.7 |
| 50 | 8.02 | 27.7 | 0.442 | 0.2904 | 1.6 |
| 51 | 8.15 | 27.6 | 0.324 | 0.3068 | 0.6 |
| 52 | 8.29 | 27.5 | 0.465 | 0.3280 | 1.2 |
| 53 | 8.56 | 27.2 | 0.484 | 0.3830 | 1.1 |
| 54 | 8.89 | 26.9 | 0.403 | 0.4378 | 0.6 |
| 55 | 9.15 | 26.6 | 0.320 | 0.4107 | 0.4 |
| 56 | 9.25 | 26.5 | 0.330 | 0.4058 | 0.4 |
| 57 | 9.37 | 26.4 | 0.338 | 0.4109 | 0.5 |
| 58 | 9.56 | 26.2 | 0.512 | 0.4645 | 1.0 |
| 59 | 9.97 | 25.8 | 0.596 | 0.5497 | 1.1 |
| 60 | 10.56 | 25.2 | 0.700 | 0.5621 | 1.4 |
| 61 | 10.93 | 24.8 | 0.631 | 0.5382 | 1.2 |
| 62 | 11.30 | 24.4 | 0.847 | 0.5857 | 1.9 |
| 63 | 11.94 | 23.6 | 0.693 | 0.6411 | 1.3 |
| 64 | 12.23 | 23.3 | 0.760 | 0.5799 | 1.7 |
| 65 | 12.68 | 22.8 | 1.215 | 0.6891 | 3.2 |
| 66 | 13.07 | 22.3 | 1.671 | 0.7217 | 6.0 |
| 67 | 13.86 | 21.4 | 1.695 | 0.6890 | 5.5 |
| 68 | 14.41 | 20.8 | 0.896 | 0.6454 | 1.7 |
| 69 | 14.89 | 20.2 | 0.748 | 0.6744 | 1.1 |
| 70 | 15.47 | 19.5 | 0.423 | 0.5791 | 0.4 |
| 71 | 15.66 | 19.3 | 0.529 | 0.4706 | 0.9 |
| 72 | 16.03 | 18.9 | 0.451 | 0.5120 | 0.6 |
| 73 | 16.32 | 18.5 | 0.443 | 0.2041 | 1.2 |
| 74 | 16.59 | 18.2 | 0.578 | 0.1925 | 2.1 |
| 75 | 16.89 | 17.9 | 0.658 | 0.2441 | 2.3 |
| 76 | 17.21 | 17.5 | 0.405 | 0.3505 | 1.3 |
| 77 | 17.49 | 17.2 | 0.484 | 0.2734 | 1.3 |
| 78 | 17.68 | 17.0 | 0.514 | 0.2479 | 1.4 |
| 79 | 18.29 | 16.3 | 0.718 | 0.2360 | 2.8 |
| 80 | 18.48 | 16.1 | 0.601 | 0.2251 | 2.1 |
| 81 | 18.71 | 15.8 | 0.510 | 0.2190 | 1.3 |
| 82 | 19.00 | 15.5 | 0.325 | 0.2081 | 0.6 |
| 83 | 19.20 | 15.3 | 0.485 | 0.2255 | 1.4 |
| 84 | 19.77 | 14.6 | 0.505 | 0.5577 | 0.6 |

The heat capacity comes to 2.24 MJ/(m³ K), and the last column to 0.365 W/(m K). The mean mode moves at 0.55 km/s and has a width of 0.30 THz, against a mean spacing between branches of 20.11/84 = 0.24 THz. Weighted by the particle conductivity, the median speed is 1.50 km/s, the median lifetime 1.8 ps and the median mean free path 2.3 nm.

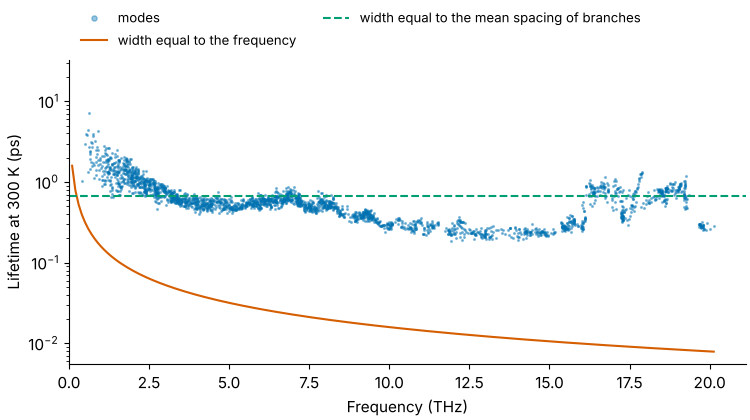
The lifetimes at 300 K of 2,500 modes of S10, picked at random from the mesh's distinct wave vectors. Modes below the dashed line overlap their neighbours, as do some above it where branches crowd. Below the solid line a mode would hardly oscillate, and none of those drawn lies there.

#### The conductivity

Conductivities are in W/(m K). x, y and z are the Cartesian axes in which the conventional cell's unit vectors are a = (1.000, 0.000, 0.000), b = (−0.164, 0.986, −0.001), c = (−0.155, −0.171, 0.973).

| T (K) | xx | yy | zz | yz | xz | xy | Mean as particles | Mean between branches | Mean in total | Width ÷ frequency, capped at 100%, mean by heat capacity |
| --- | --- | --- | --- | --- | --- | --- | --- | --- | --- | --- |
| 50 | 2.139 | 1.733 | 2.483 | 0.013 | −0.233 | −0.347 | 2.054 | 0.065 | 2.119 | 1.0% |
| 100 | 1.149 | 0.994 | 1.397 | 0.089 | −0.165 | −0.204 | 0.976 | 0.204 | 1.180 | 2.0% |
| 150 | 0.929 | 0.853 | 1.179 | 0.118 | −0.154 | −0.180 | 0.668 | 0.319 | 0.987 | 2.9% |
| 200 | 0.851 | 0.812 | 1.107 | 0.134 | −0.152 | −0.173 | 0.519 | 0.404 | 0.923 | 3.8% |
| 300 | 0.789 | 0.788 | 1.058 | 0.149 | −0.149 | −0.166 | 0.365 | 0.514 | 0.879 | 5.5% |
| 400 | 0.761 | 0.780 | 1.037 | 0.153 | −0.145 | −0.160 | 0.281 | 0.578 | 0.859 | 7.2% |
| 500 | 0.744 | 0.776 | 1.023 | 0.154 | −0.141 | −0.154 | 0.229 | 0.619 | 0.848 | 8.9% |
| 600 | 0.733 | 0.773 | 1.012 | 0.153 | −0.137 | −0.148 | 0.192 | 0.647 | 0.840 | 10.6% |
| 750 | 0.724 | 0.771 | 0.999 | 0.150 | −0.131 | −0.140 | 0.155 | 0.676 | 0.831 | 13.2% |
| 900 | 0.720 | 0.769 | 0.988 | 0.146 | −0.125 | −0.132 | 0.130 | 0.696 | 0.826 | 15.8% |

At 300 K the principal values are 0.623, 0.790 and 1.22, and the terms between branches give 59% of the mean. From 300 to 600 K the mean goes as T to the power −0.07, where particles with a classical heat capacity would give −1. The value at 50 K hangs on few modes, and is the least sure.

With the heat capacity C, the mean conductivity gives the diffusivity κ/C, which sets how fast a change of temperature spreads, and the effusivity √(κC), which sets how much heat a surface takes up.

| T (K) | κ (W/(m K)) | C (MJ/(m³ K)) | Diffusivity (mm²/s) | Effusivity (W √s/(m² K)) |
| --- | --- | --- | --- | --- |
| 100 | 1.18 | 1.22 | 0.968 | 1200 |
| 300 | 0.879 | 2.24 | 0.392 | 1400 |
| 600 | 0.840 | 2.54 | 0.331 | 1460 |

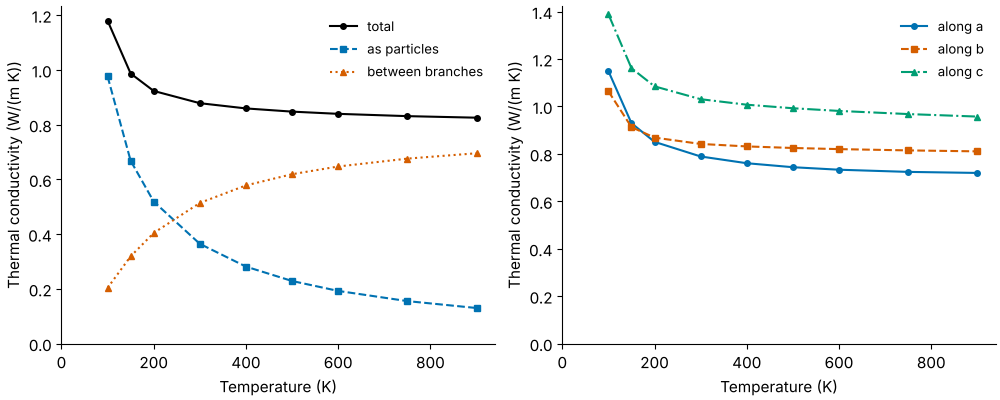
The lattice's thermal conductivity of S10, from the first run (on a mesh, with Lorentzian lines), as the mean over directions with its two parts (left), and in total along the conventional cell's axes (right).

#### Which phonons carry it

| Frequency (THz) | Particle conductivity at 300 K (mW/(m K)) |
| --- | --- |
| 0.00 to 1.01 | 159.8 |
| 1.01 to 2.01 | 83.8 |
| 2.01 to 3.02 | 21.2 |
| 3.02 to 4.03 | 13.1 |
| 4.03 to 5.03 | 10.4 |
| 5.03 to 6.04 | 9.5 |
| 6.04 to 7.05 | 8.2 |
| 7.05 to 8.05 | 5.5 |
| 8.05 to 9.06 | 4.4 |
| 9.06 to 10.07 | 3.1 |
| 10.07 to 11.07 | 2.7 |
| 11.07 to 12.08 | 3.2 |
| 12.08 to 13.08 | 7.9 |
| 13.08 to 14.09 | 7.9 |
| 14.09 to 15.10 | 3.3 |
| 15.10 to 16.10 | 2.0 |
| 16.10 to 17.11 | 6.4 |
| 17.11 to 18.12 | 4.8 |
| 18.12 to 19.12 | 5.3 |
| 19.12 to 20.13 | 1.9 |

| Mean free path up to (nm) | Share of the particle conductivity |
| --- | --- |
| 0.12 | 0.5% |
| 0.24 | 5.1% |
| 0.48 | 19.9% |
| 0.96 | 33.7% |
| 1.9 | 45.4% |
| 3.9 | 61.4% |
| 7.7 | 72.6% |
| 15 | 84.7% |
| 31 | 86.6% |

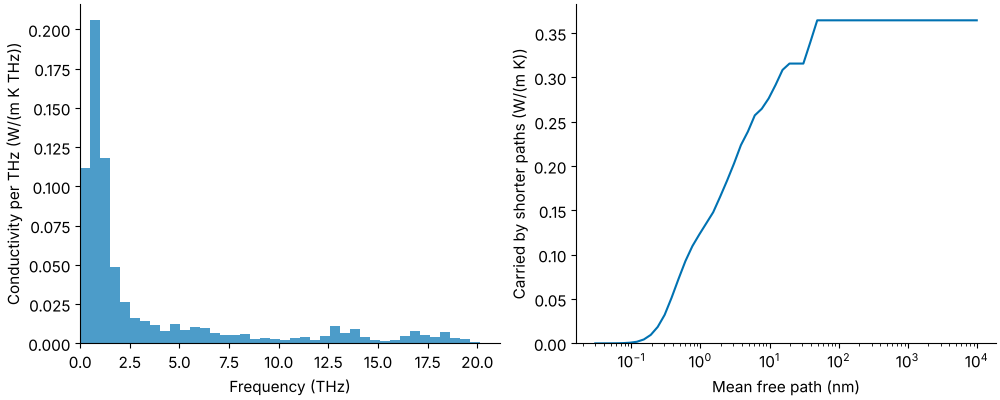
Which phonons of S10 carry the particle part of the conductivity at 300 K, by frequency (left) and accumulated over mean free path (right). Half of it comes from under 1.2 THz, and half from paths shorter than 2.3 nm.

Walls a distance L apart add a rate of about v/L to each mode. This is the mean conductivity with them, taking the terms between branches as unchanged, beside that of an isotopically pure crystal.

| T (K) | Large crystal | L = 10 nm | L = 30 nm | L = 100 nm | L = 1,000 nm | No isotopes |
| --- | --- | --- | --- | --- | --- | --- |
| 100 | 1.18 | 0.656 | 0.835 | 0.997 | 1.15 | 1.18 |
| 300 | 0.879 | 0.775 | 0.822 | 0.855 | 0.876 | 0.879 |
| 600 | 0.840 | 0.804 | 0.822 | 0.833 | 0.839 | 0.840 |

#### Convergence

At 300 K, as means over directions in W/(m K):

| Run | Wave vectors | Range of the constants (Å) | As particles | Between branches | Total |
| --- | --- | --- | --- | --- | --- |
| Main | 200 | 5.22 | 0.365 | 0.514 | 0.879 |
| Coarser mesh | 84 | 5.22 | 0.399 | 0.515 | 0.914 |
| Coarser mesh and shorter range | 84 | 4.28 | 0.408 | 0.513 | 0.921 |

The runs' differences give an error bar on the mean at 300 K. Where the finer mesh gives more, what a mesh misses is taken to go as its spacing.

| Source | Arithmetic | Change (W/(m K)) |
| --- | --- | --- |
| Mesh | 0.914 − 0.879 | 0.035 |
| Range of the constants | 0.921 − 0.914 | 0.007 |

The root of the sum of their squares is 0.036 W/(m K).

A finite mesh misses the longest sound waves, and relaxation times treat collisions that keep the crystal momentum as if they resisted the flow. Both tend to make the value too low, and leaving out four-phonon scattering and defects makes it too high.

### The polymorph's values

At 300 K the mean is 0.88 ± 0.04 W/(m K). That bar is the mean's alone, and covers the mesh and the range of the third-order constants, but those constants weren't tested against DFT for S10. It doesn't cover the harmonic supercell's size, four-phonon scattering, the shift of frequencies with temperature or defects, which may matter more.

At 300 K S10 conducts 0.789, 0.842 and 1.03 W/(m K) along its conventional axes a, b and c. Half of its particle part comes from mean free paths under 2.3 nm, and grains of 30 nm would bring the mean down to 0.822 W/(m K).

With the force constants interpolated between the supercell's own wave vectors, S10 has imaginary modes down to 0.62i THz, which are left out of any sum that meets them. At q = (0, −2/11, 1/11) in the conventional cell's reciprocal axes, interpolation gives 0.62i THz, and a supercell that holds that wave vector gives 0.22 THz. So that mode is an artefact of the interpolation. False softness tends to overstate the atoms' thermal motion, and makes other values that hang on the lowest modes less sure. In S10 46% of the rms force at 600 K isn't harmonic, so its values at that temperature and above are rough. No separate long-range electric term is added to the phonons, so the splitting of longitudinal from transverse optical modes is missing at Γ and rough near it. The values are for a perfect crystal, and assume that the phase survives at each temperature.





Further known sources of error: the Lorentzian lines, which overstate the terms between branches; the mesh of k-points or wave vectors.

## Inelastic neutron scattering of polymorph S10

The phonons here are calculated in the learned interatomic potential that was used for the structure search.

A neutron that creates a phonon loses that phonon's energy, so the scattering at each momentum transfer Q maps the spectrum. For one mode of angular frequency ω and eigenvector e, the strength is |Σ b·exp(−Q·U·Q/2)·(Q·e)/√m|²·(n + 1)·ħ/(2ω). Σ runs over the primitive cell's N atoms, b is the natural element's coherent scattering length in pymatgen's table, U the atom's mean square displacement, m its mass and n the mode's occupation. The dynamical matrix is taken at Q with the atoms' positions in its phases, so e already holds the phase factor through which the atoms interfere. S(Q, E) is the sum of the strengths in an energy bin, averaged over the directions of Q, and divided by N and by the bin's width. Modes under 0.1 THz are left out.

### Polymorph S10

The phonons are the learned potential's, from a supercell of 2436 atoms. In each of 40 shells of Q, 0.25 1/Å thick, 100 vectors were drawn at random. The table gives S(Q, E) in thousandths of fm² per meV and atom, averaged over ranges of Q in 1/Å. Empty rows are skipped. Below the optical modes the scattering comes from few of the vectors, and is the least sure. Warming fills the low modes, but its thermal factor also weakens every one-phonon line, so the warm spectrum can lie under the cold one at high energies.

| Energy (meV) | 20 K, Q 0 to 2 | 20 K, Q 2 to 4 | 20 K, Q 4 to 6 | 20 K, Q 6 to 8 | 20 K, Q 8 to 10 | 300 K, Q 2 to 10 |
| --- | --- | --- | --- | --- | --- | --- |
| 0.0 to 2.2 | 2.7 | 11.0 | 49.3 | 90.0 | 134.5 | 271.8 |
| 2.2 to 4.3 | 5.0 | 49.8 | 131.5 | 219.2 | 289.3 | 448.3 |
| 4.3 to 6.5 | 6.0 | 61.0 | 138.9 | 252.6 | 329.4 | 356.3 |
| 6.5 to 8.6 | 5.8 | 59.8 | 147.5 | 260.7 | 335.7 | 265.2 |
| 8.6 to 10.8 | 4.6 | 48.4 | 113.3 | 198.4 | 257.2 | 171.9 |
| 10.8 to 13.0 | 3.8 | 44.1 | 103.8 | 182.3 | 234.7 | 138.7 |
| 13.0 to 15.1 | 3.0 | 38.6 | 92.7 | 159.7 | 205.7 | 103.9 |
| 15.1 to 17.3 | 2.2 | 26.3 | 63.9 | 107.5 | 142.9 | 66.4 |
| 17.3 to 19.5 | 2.0 | 25.0 | 57.1 | 106.2 | 136.4 | 59.7 |
| 19.5 to 21.6 | 1.6 | 19.3 | 46.4 | 81.5 | 107.9 | 44.2 |
| 21.6 to 23.8 | 1.8 | 21.0 | 48.3 | 85.8 | 113.7 | 43.4 |
| 23.8 to 25.9 | 2.3 | 21.4 | 52.8 | 87.2 | 127.4 | 44.3 |
| 25.9 to 28.1 | 2.7 | 18.6 | 46.7 | 78.9 | 110.4 | 36.5 |
| 28.1 to 30.3 | 3.3 | 19.8 | 50.3 | 86.5 | 120.2 | 36.7 |
| 30.3 to 32.4 | 2.7 | 14.2 | 35.7 | 64.5 | 87.8 | 26.6 |
| 32.4 to 34.6 | 3.0 | 14.3 | 36.9 | 66.3 | 90.3 | 26.0 |
| 34.6 to 36.8 | 1.4 | 6.8 | 16.5 | 29.7 | 42.4 | 13.0 |
| 36.8 to 38.9 | 2.9 | 13.0 | 33.5 | 58.2 | 83.1 | 23.4 |
| 38.9 to 41.1 | 1.1 | 5.3 | 14.5 | 25.0 | 34.1 | 10.4 |
| 41.1 to 43.2 | 0.7 | 3.3 | 9.5 | 15.4 | 21.7 | 7.0 |
| 43.2 to 45.4 | 0.8 | 4.2 | 10.0 | 17.8 | 24.8 | 8.0 |
| 45.4 to 47.6 | 0.6 | 4.6 | 11.6 | 23.1 | 30.0 | 10.0 |
| 47.6 to 49.7 | 0.3 | 2.7 | 7.5 | 13.6 | 16.4 | 5.6 |
| 49.7 to 51.9 | 0.5 | 4.4 | 11.4 | 21.0 | 28.8 | 9.2 |
| 51.9 to 54.1 | 0.6 | 4.4 | 10.9 | 18.3 | 27.4 | 8.1 |
| 54.1 to 56.2 | 0.2 | 1.9 | 4.1 | 6.7 | 11.7 | 3.2 |
| 56.2 to 58.4 | 0.2 | 1.9 | 4.6 | 8.1 | 12.0 | 3.7 |
| 58.4 to 60.5 | 0.4 | 3.5 | 9.3 | 13.9 | 22.9 | 6.7 |
| 60.5 to 62.7 | 0.3 | 2.4 | 6.6 | 9.5 | 15.2 | 4.4 |
| 62.7 to 64.9 | 0.8 | 3.8 | 9.8 | 15.8 | 27.0 | 7.6 |
| 64.9 to 67.0 | 1.0 | 3.9 | 11.1 | 18.5 | 30.0 | 8.3 |
| 67.0 to 69.2 | 0.7 | 4.1 | 11.3 | 16.3 | 26.8 | 5.8 |
| 69.2 to 71.4 | 0.6 | 3.3 | 8.8 | 14.1 | 20.3 | 4.9 |
| 71.4 to 73.5 | 0.8 | 4.6 | 11.1 | 20.0 | 29.9 | 7.1 |
| 73.5 to 75.7 | 0.3 | 1.5 | 4.7 | 7.3 | 12.2 | 2.5 |
| 75.7 to 77.8 | 1.1 | 4.1 | 10.5 | 18.0 | 27.2 | 5.6 |
| 77.8 to 80.0 | 1.0 | 4.2 | 10.5 | 18.1 | 27.6 | 6.1 |
| 80.0 to 82.2 | 0.6 | 1.6 | 4.2 | 7.6 | 12.5 | 3.2 |
| 82.2 to 84.3 | 0.1 | 0.3 | 0.8 | 1.3 | 1.6 | 0.5 |

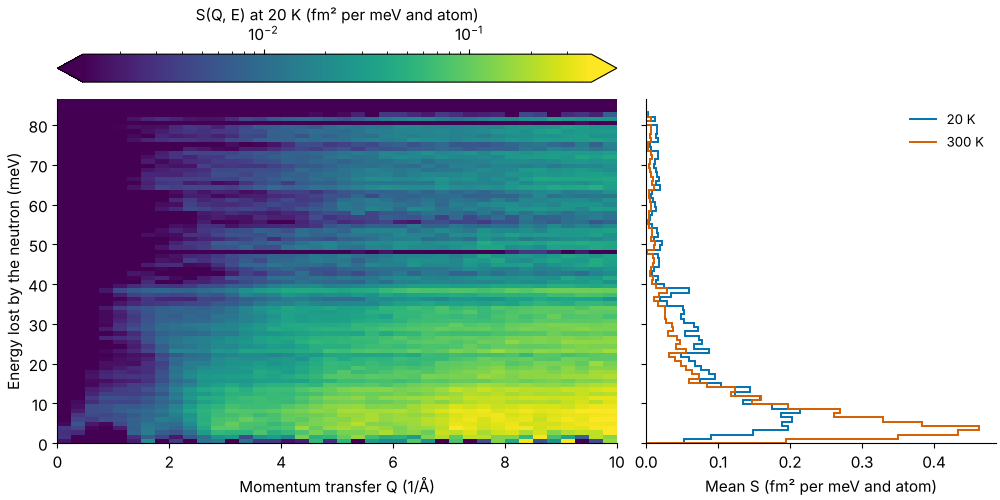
The coherent one-phonon scattering by a powder of S10 at 20 K (left, on a logarithmic scale), and its mean over Q from 2 to 10 1/Å at two temperatures (right). The speckle comes from sampling 100 vectors in each shell of Q.

These are the peaks of the mean spectrum at 20 K. A peak is a bin, 1.08 meV wide, that stands over three combined standard errors above the dip between it and any higher one. The search starts after the first bin that lies wholly above 0.1 THz, and at most the ten highest are listed.

| Energy (meV) | THz | S (fm² per meV and atom) | Standard error of S over ten batches of directions |
| --- | --- | --- | --- |
| 8.1 | 1.96 | 0.2140 | ±0.0023 |
| 11.4 | 2.74 | 0.1588 | ±0.0025 |
| 13.5 | 3.27 | 0.1444 | ±0.0024 |
| 16.8 | 4.05 | 0.0957 | ±0.0018 |
| 23.2 | 5.62 | 0.0866 | ±0.0014 |
| 25.4 | 6.14 | 0.0780 | ±0.0013 |
| 28.7 | 6.93 | 0.0718 | ±0.0016 |
| 38.4 | 9.28 | 0.0594 | ±0.0009 |
| 50.3 | 12.16 | 0.0216 | ±0.0007 |
| 64.3 | 15.55 | 0.0195 | ±0.0005 |

### Limits

As a test, six supercells were drawn from the harmonic phonons' own distribution of displacements, with zero-point motion. This is the rms force that the harmonic constants miss in them, as a share of the whole, at the first of 100, 300 and 600 K where it passes 40%. The test's supercell is smaller than the phonons', and has harmonic constants of its own. A large share need not shift an element's mean frequency much.

| T (K) | All atoms of S10 | F | Ga | Sb |
| --- | --- | --- | --- | --- |
| 600 | 46% | 46% | 35% | 49% |

The bars cover the sampling alone. Incoherent scattering, absorption, scattering by several phonons and the modes' widths are left out, as is which Q and E an instrument can reach. With the force constants interpolated between the supercell's own wave vectors, S10 has imaginary modes down to 0.62i THz, which are left out of any sum that meets them. At q = (0, −2/11, 1/11) in the conventional cell's reciprocal axes, interpolation gives 0.62i THz, and a supercell that holds that wave vector gives 0.22 THz. So that mode is an artefact of the interpolation. False softness tends to overstate the atoms' thermal motion, and makes other values that hang on the lowest modes less sure. In S10 46% of the rms force at 600 K isn't harmonic, so its values at that temperature and above are rough. No separate long-range electric term is added to the phonons, so the splitting of longitudinal from transverse optical modes is missing at Γ and rough near it.

## Powder patterns and thermal motion of polymorph S10

DFT here is VASP in r²SCAN+rVV10.

The phonons here are calculated in the learned interatomic potential that was used for the structure search.

A powder pattern is how a laboratory would recognise the phase. The lines' places follow from the cell by Bragg's law, λ = 2d sin θ, and their strengths from the structure factor F = Σ f·exp(−2π² g·U·g)·exp(2πi g·r), summed over the atoms. Here g is the reciprocal vector of length 1/d, r an atom's place, U its tensor of mean square displacements, and f its scattering strength. For X-rays f starts at the atomic number and falls with sin θ/λ, and for neutrons it's a fixed length, which doesn't grow with the atomic number. Both come from standard tables for neutral, natural atoms. The wavelength is set to λ = 1.5406 Å (copper Kα₁) throughout.

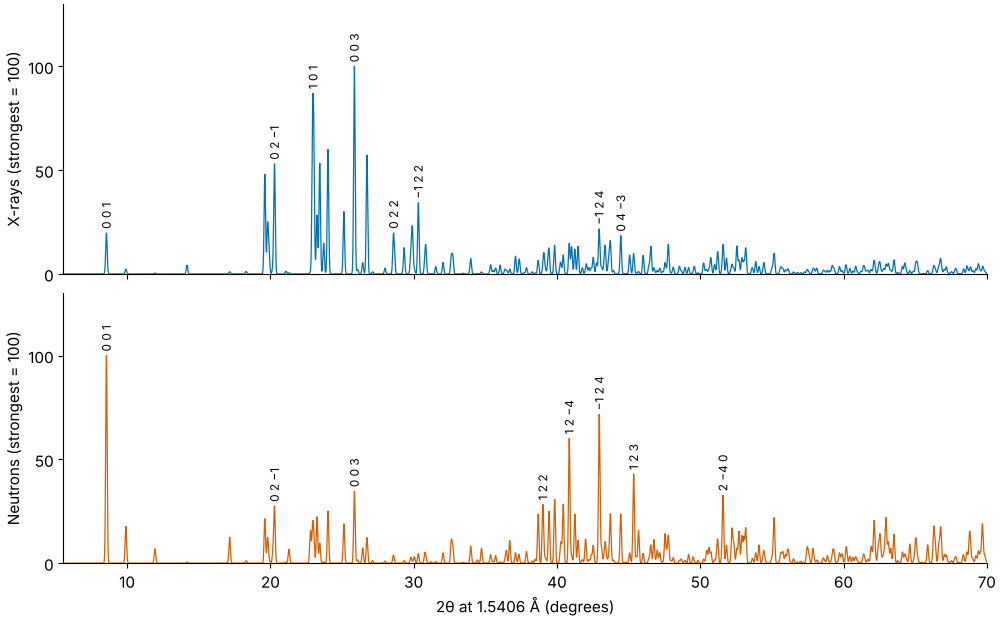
The calculated powder pattern of S10, for X-rays (top) and neutrons (bottom). Lines are given a full width of 0.12°, and some strong peaks are labelled, in the conventional cell of S10, by the reflection that adds the most at their top.

### Polymorph S10

DFT's static cell, in P1, has a = 4.624, b = 9.158 and c = 10.372 Å, with α = 96.3°, β = 100.3° and γ = 100.6°. The thermal strain comes from the learned potential's phonons in twelve strained cells. To first order it is the elastic compliance times Σ E·γ/V, where E is a mode's energy with its zero-point part, γ its Grüneisen tensor and V the volume. At 300 K that gives 1.20%, 0.23% and 2.51% along a, b and c. The cell then has a = 4.680, b = 9.179 and c = 10.634 Å, with α = 97.9°, β = 99.7° and γ = 99.7°, which is 4.1% larger in volume. The fractional coordinates are left as DFT's.

#### Thermal motion

An atom of mass m has U = Σ E·e·e*/(m·ω²), averaged over the mesh's wave vectors and summed over the branches, where E is a mode's energy with its zero-point part and e the atom's part of its eigenvector. These come from the learned potential's harmonic phonons, on a mesh of 14×8×6. A finite mesh misses a little of the longest waves' motion. At 300 K the distinct sites have the following, in Å², with B = 8π²U for the mean.

| Element and Wyckoff letter | x | y | z | Least U | Middle | Greatest | Mean U | B |
| --- | --- | --- | --- | --- | --- | --- | --- | --- |
| F a | 0.7612 | 0.9178 | 0.2723 | 0.0230 | 0.0333 | 0.0430 | 0.0331 | 2.62 |
| F a | 0.3133 | 0.7443 | 0.8210 | 0.0177 | 0.0228 | 0.0497 | 0.0301 | 2.38 |
| F a | 0.4506 | 0.7347 | 0.0671 | 0.0127 | 0.0336 | 0.0912 | 0.0458 | 3.62 |
| F a | 0.5111 | 0.0268 | 0.7085 | 0.0136 | 0.0193 | 0.0264 | 0.0198 | 1.56 |
| F a | 0.3783 | 0.9896 | 0.4207 | 0.0118 | 0.0227 | 0.0296 | 0.0214 | 1.69 |
| F a | 0.9047 | 0.9682 | 0.5601 | 0.0094 | 0.0210 | 0.0250 | 0.0185 | 1.46 |
| F a | 0.9581 | 0.2602 | 0.6848 | 0.0121 | 0.0144 | 0.0206 | 0.0157 | 1.24 |
| F a | 0.8389 | 0.2163 | 0.4423 | 0.0122 | 0.0151 | 0.0213 | 0.0162 | 1.28 |
| F a | 0.3993 | 0.2442 | 0.5586 | 0.0097 | 0.0249 | 0.0354 | 0.0233 | 1.84 |
| F a | 0.2321 | 0.4452 | 0.4098 | 0.0131 | 0.0176 | 0.0333 | 0.0213 | 1.68 |
| F a | 0.0710 | 0.0186 | 0.8348 | 0.0201 | 0.0241 | 0.0378 | 0.0273 | 2.16 |
| F a | 0.2543 | 0.9808 | 0.1507 | 0.0181 | 0.0343 | 0.0473 | 0.0333 | 2.63 |
| F a | 0.8697 | 0.2849 | 0.1741 | 0.0250 | 0.0281 | 0.0641 | 0.0391 | 3.08 |
| F a | 0.4015 | 0.5056 | 0.6976 | 0.0117 | 0.0212 | 0.0315 | 0.0215 | 1.69 |
| F a | 0.7944 | 0.6187 | 0.9260 | 0.0221 | 0.0373 | 0.0525 | 0.0373 | 2.95 |
| F a | 0.5533 | 0.2850 | 0.8566 | 0.0193 | 0.0236 | 0.0501 | 0.0310 | 2.45 |
| F a | 0.8566 | 0.5035 | 0.5684 | 0.0097 | 0.0199 | 0.0452 | 0.0249 | 1.97 |
| F a | 0.2438 | 0.7540 | 0.5523 | 0.0152 | 0.0201 | 0.0318 | 0.0224 | 1.77 |
| F a | 0.6808 | 0.6992 | 0.4176 | 0.0185 | 0.0224 | 0.0346 | 0.0252 | 1.99 |
| F a | 0.3976 | 0.4845 | 0.1794 | 0.0202 | 0.0274 | 0.0687 | 0.0387 | 3.06 |
| F a | 0.2681 | 0.2212 | 0.0370 | 0.0127 | 0.0284 | 0.0477 | 0.0296 | 2.34 |
| Ga a | 0.6565 | 0.1080 | 0.5680 | 0.0085 | 0.0134 | 0.0142 | 0.0120 | 0.95 |
| Ga a | 0.1281 | 0.3743 | 0.5614 | 0.0083 | 0.0127 | 0.0146 | 0.0119 | 0.94 |
| Sb a | 0.4897 | 0.0908 | 0.9145 | 0.0141 | 0.0169 | 0.0211 | 0.0174 | 1.37 |
| Sb a | 0.2961 | 0.2935 | 0.2398 | 0.0131 | 0.0167 | 0.0257 | 0.0185 | 1.46 |
| Sb a | 0.3610 | 0.5679 | 0.9068 | 0.0132 | 0.0165 | 0.0247 | 0.0181 | 1.43 |
| Sb a | 0.8612 | 0.7422 | 0.6054 | 0.0100 | 0.0145 | 0.0200 | 0.0148 | 1.17 |
| Sb a | 0.3463 | 0.8243 | 0.2558 | 0.0134 | 0.0165 | 0.0257 | 0.0185 | 1.46 |

| T (K) | Mean U of F | Mean U of Ga | Mean U of Sb |
| --- | --- | --- | --- |
| 0 | 0.0051 | 0.0016 | 0.0018 |
| 100 | 0.0106 | 0.0044 | 0.0061 |
| 200 | 0.0188 | 0.0081 | 0.0117 |
| 300 | 0.0274 | 0.0119 | 0.0175 |
| 400 | 0.0361 | 0.0158 | 0.0232 |
| 600 | 0.0538 | 0.0236 | 0.0347 |
| 900 | 0.0804 | 0.0353 | 0.0521 |

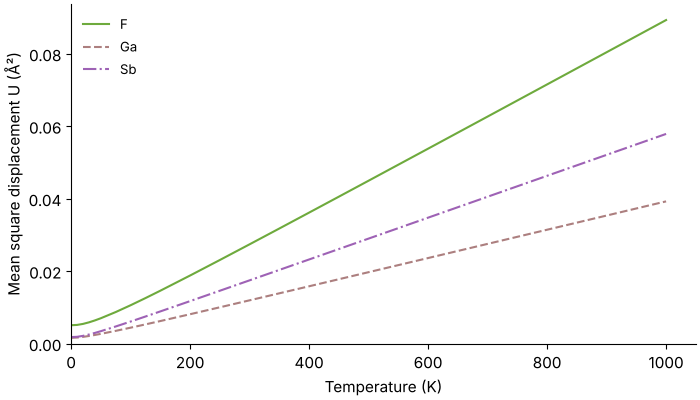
The harmonic mean square displacement along one direction in S10, averaged over directions and over each element's atoms. What remains at 0 K is zero-point motion.

#### The strongest X-ray line, worked through

For 0 0 3, d = 3.4424 Å, so 2θ = 25.86° and sin θ/λ = 0.1452 per Å. Each element's sum is over its atoms in the calculated cell of 28, and holds their phases and thermal factors.

| Element | f (electrons) | Sum, real part | Imaginary part |
| --- | --- | --- | --- |
| F | 7.64 | −3.560 | 1.400 |
| Ga | 26.95 | −0.674 | −1.835 |
| Sb | 44.36 | 0.093 | −4.755 |

Adding f times each sum gives |F| = 253.1 electrons. The line's strength is |F|² times the number of equivalent reflections, 2, times the Lorentz and polarisation factor (1 + cos²2θ)/(sin²θ·cos θ) = 37.1. Neutrons have the same form without the factor 1 + cos²2θ.

#### Lines

From 2θ = 3.1° to 70°, 297 distinct reflections reach 1% of the strongest for X-rays or for neutrons. These are the 150 strongest. Reflections that overlap are listed apart.

| h k l | d (Å) | 2θ (°) | Equivalents | X-ray F (electrons) | X-ray strength (strongest = 100) | Neutron F (fm) | Neutron strength (strongest = 100) |
| --- | --- | --- | --- | --- | --- | --- | --- |
| 0 0 1 | 10.3271 | 8.56 | 2 | 36.7 | 20.2 | 25.0 | 100.0 |
| 0 1 0 | 8.9151 | 9.91 | 2 | 14.7 | 2.4 | 12.2 | 17.7 |
| 0 1 −1 | 7.4041 | 11.94 | 2 | 7.8 | 0.5 | 9.2 | 7.0 |
| 0 1 1 | 6.2408 | 14.18 | 2 | 28.2 | 4.3 | 3.2 | 0.6 |
| 0 0 2 | 5.1635 | 17.16 | 2 | 17.2 | 1.1 | 17.6 | 12.5 |
| 1 0 0 | 4.5232 | 19.61 | 2 | 133.0 | 49.2 | 26.2 | 21.4 |
| 1 0 −1 | 4.4792 | 19.81 | 2 | 93.4 | 23.8 | 19.9 | 12.1 |
| 0 2 0 | 4.4575 | 19.90 | 2 | 61.9 | 10.3 | 7.6 | 1.8 |
| 1 −1 0 | 4.3967 | 20.18 | 2 | 37.0 | 3.6 | 14.0 | 5.8 |
| 0 2 −1 | 4.3739 | 20.29 | 2 | 144.2 | 53.9 | 30.4 | 26.8 |
| 0 1 2 | 4.1695 | 21.29 | 2 | 16.1 | 0.6 | 15.9 | 6.7 |
| 1 −1 1 | 3.8983 | 22.79 | 2 | 18.4 | 0.7 | 26.0 | 15.7 |
| 1 0 1 | 3.8730 | 22.94 | 2 | 179.9 | 64.9 | 26.7 | 16.3 |
| 0 2 1 | 3.8593 | 23.03 | 2 | 171.0 | 58.3 | 22.5 | 11.5 |
| 1 1 −1 | 3.8226 | 23.25 | 2 | 121.8 | 29.0 | 31.5 | 22.2 |
| 1 0 −2 | 3.7916 | 23.44 | 2 | 168.7 | 54.6 | 20.9 | 9.7 |
| 1 1 0 | 3.7480 | 23.72 | 2 | 89.8 | 15.1 | 5.7 | 0.7 |
| 0 2 −2 | 3.7020 | 24.02 | 2 | 183.5 | 61.4 | 34.6 | 25.1 |
| 1 −2 0 | 3.5411 | 25.13 | 2 | 131.9 | 28.9 | 29.0 | 16.2 |
| 0 0 3 | 3.4424 | 25.86 | 2 | 253.1 | 100.0 | 40.3 | 29.6 |
| 1 1 −2 | 3.4414 | 25.87 | 2 | 39.4 | 2.4 | 16.8 | 5.1 |
| −1 2 1 | 3.3682 | 26.44 | 2 | 61.3 | 5.6 | 20.5 | 7.3 |
| 1 −2 1 | 3.3314 | 26.74 | 2 | 200.9 | 58.7 | 26.9 | 12.3 |
| 0 2 2 | 3.1204 | 28.58 | 2 | 116.7 | 17.2 | 15.6 | 3.6 |
| 1 0 2 | 3.1128 | 28.66 | 2 | 74.4 | 6.9 | 7.0 | 0.7 |
| 1 0 −3 | 3.0424 | 29.33 | 2 | 96.5 | 11.1 | 7.8 | 0.9 |
| 0 3 −1 | 2.9953 | 29.80 | 2 | 98.1 | 11.1 | 14.3 | 2.8 |
| 1 2 −1 | 2.9855 | 29.90 | 2 | 131.9 | 19.9 | 2.8 | 0.1 |
| −1 2 2 | 2.9450 | 30.33 | 2 | 177.6 | 35.1 | 18.7 | 4.7 |
| 1 2 0 | 2.9030 | 30.78 | 2 | 68.1 | 5.0 | 17.9 | 4.2 |
| 1 1 −3 | 2.8965 | 30.85 | 2 | 78.9 | 6.7 | 9.7 | 1.2 |
| 1 −2 2 | 2.8963 | 30.85 | 2 | 73.2 | 5.7 | 9.4 | 1.2 |
| 1 2 −2 | 2.8344 | 31.54 | 2 | 59.7 | 3.6 | 8.1 | 0.8 |
| 0 3 −2 | 2.7903 | 32.05 | 2 | 75.8 | 5.7 | 20.2 | 4.9 |
| 1 −3 0 | 2.7428 | 32.62 | 2 | 4.7 | 0.0 | 24.1 | 6.8 |
| 1 1 2 | 2.7426 | 32.62 | 2 | 93.7 | 8.4 | 17.5 | 3.6 |
| 0 3 1 | 2.7342 | 32.73 | 2 | 94.9 | 8.5 | 26.1 | 8.0 |
| 1 2 1 | 2.6363 | 33.98 | 2 | 93.5 | 7.6 | 27.3 | 8.1 |
| 1 −1 3 | 2.5802 | 34.74 | 2 | 24.1 | 0.5 | 22.3 | 5.2 |
| 1 2 −3 | 2.5358 | 35.37 | 2 | 75.5 | 4.5 | 20.3 | 4.2 |
| 1 0 3 | 2.5118 | 35.72 | 2 | 61.3 | 2.9 | 19.2 | 3.6 |
| −1 2 3 | 2.4906 | 36.03 | 2 | 75.6 | 4.4 | 7.8 | 0.6 |
| 1 −3 2 | 2.4622 | 36.46 | 2 | 13.7 | 0.1 | 23.8 | 5.4 |
| 1 −2 3 | 2.4465 | 36.70 | 2 | 57.0 | 2.4 | 33.9 | 10.9 |
| 0 2 −4 | 2.4210 | 37.11 | 2 | 110.4 | 8.8 | 23.4 | 5.1 |
| 1 1 −4 | 2.4063 | 37.34 | 2 | 59.7 | 2.5 | 20.7 | 3.9 |
| 0 3 2 | 2.4039 | 37.38 | 2 | 86.8 | 5.3 | 7.4 | 0.5 |
| 0 1 4 | 2.3737 | 37.87 | 2 | 67.6 | 3.1 | 25.2 | 5.7 |
| −2 1 1 | 2.3255 | 38.69 | 2 | 101.4 | 6.7 | 52.3 | 23.5 |
| 1 2 2 | 2.3072 | 39.01 | 2 | 47.3 | 1.4 | 48.8 | 20.1 |
| 2 0 −1 | 2.3059 | 39.03 | 2 | 48.7 | 1.5 | 30.2 | 7.7 |
| 2 −1 0 | 2.3024 | 39.09 | 2 | 119.8 | 9.2 | 18.2 | 2.8 |
| 1 3 0 | 2.2864 | 39.38 | 2 | 97.0 | 5.9 | 14.8 | 1.8 |
| 1 1 3 | 2.2824 | 39.45 | 2 | 126.1 | 10.0 | 54.1 | 24.3 |
| 2 0 0 | 2.2616 | 39.83 | 2 | 137.2 | 11.6 | 47.7 | 18.5 |
| 0 4 −1 | 2.2598 | 39.86 | 2 | 70.9 | 3.1 | 41.1 | 13.8 |
| 2 0 −2 | 2.2396 | 40.23 | 2 | 89.3 | 4.8 | 23.4 | 4.4 |
| −2 1 2 | 2.2365 | 40.29 | 2 | 55.7 | 1.9 | 30.3 | 7.3 |
| 0 4 0 | 2.2288 | 40.44 | 2 | 125.4 | 9.3 | 59.7 | 28.3 |
| 1 2 −4 | 2.2070 | 40.86 | 2 | 161.5 | 15.1 | 87.8 | 60.1 |
| −2 2 1 | 2.1984 | 41.02 | 2 | 141.6 | 11.5 | 17.8 | 2.5 |
| 0 4 −2 | 2.1870 | 41.25 | 2 | 140.5 | 11.2 | 43.0 | 14.2 |
| 1 −3 3 | 2.1869 | 41.25 | 2 | 43.3 | 1.1 | 35.0 | 9.4 |
| 1 −4 0 | 2.1756 | 41.47 | 2 | 149.8 | 12.6 | 36.2 | 10.0 |
| 2 1 −1 | 2.1497 | 41.99 | 2 | 40.6 | 0.9 | 38.7 | 11.1 |
| 1 3 −3 | 2.1467 | 42.06 | 2 | 91.7 | 4.6 | 11.1 | 0.9 |
| 2 0 1 | 2.1238 | 42.53 | 2 | 124.2 | 8.2 | 34.3 | 8.5 |
| 2 1 −2 | 2.1130 | 42.76 | 2 | 101.8 | 5.4 | 5.4 | 0.2 |
| −1 2 4 | 2.1041 | 42.95 | 2 | 187.4 | 18.2 | 98.2 | 68.8 |
| 2 1 0 | 2.0964 | 43.12 | 2 | 62.5 | 2.0 | 25.9 | 4.8 |
| 2 0 −3 | 2.0877 | 43.30 | 2 | 109.4 | 6.1 | 19.8 | 2.7 |
| 0 2 4 | 2.0847 | 43.37 | 2 | 146.1 | 10.8 | 35.4 | 8.8 |
| 1 0 4 | 2.0737 | 43.61 | 2 | 128.7 | 8.3 | 20.1 | 2.8 |
| 1 −2 4 | 2.0687 | 43.72 | 2 | 143.6 | 10.3 | 52.5 | 19.1 |
| −2 1 3 | 2.0685 | 43.73 | 2 | 103.4 | 5.3 | 24.2 | 4.0 |
| 0 4 −3 | 2.0366 | 44.45 | 2 | 147.5 | 10.5 | 53.3 | 19.1 |
| 1 0 −5 | 2.0360 | 44.46 | 2 | 133.8 | 8.6 | 26.2 | 4.6 |
| 0 2 −5 | 2.0098 | 45.07 | 2 | 141.2 | 9.3 | 27.5 | 5.0 |
| 2 1 −3 | 1.9987 | 45.34 | 2 | 86.4 | 3.4 | 38.7 | 9.7 |
| 2 −3 0 | 1.9985 | 45.34 | 2 | 51.8 | 1.2 | 39.0 | 9.9 |
| 1 2 3 | 1.9977 | 45.36 | 2 | 111.7 | 5.7 | 61.4 | 24.4 |
| −2 3 1 | 1.9839 | 45.70 | 2 | 52.4 | 1.2 | 49.7 | 15.8 |
| 2 1 1 | 1.9708 | 46.02 | 2 | 144.0 | 9.2 | 27.3 | 4.7 |
| −1 4 2 | 1.9548 | 46.41 | 2 | 94.1 | 3.9 | 19.0 | 2.2 |
| 1 3 −4 | 1.9497 | 46.54 | 2 | 40.5 | 0.7 | 29.8 | 5.5 |
| 2 −2 2 | 1.9492 | 46.56 | 2 | 157.0 | 10.7 | 22.2 | 3.1 |
| 2 −3 1 | 1.9410 | 46.76 | 2 | 81.3 | 2.8 | 41.8 | 10.8 |
| 1 3 2 | 1.9319 | 47.00 | 2 | 62.8 | 1.7 | 31.7 | 6.1 |
| 2 2 −1 | 1.9250 | 47.18 | 2 | 75.5 | 2.4 | 26.8 | 4.4 |
| 1 2 −5 | 1.9109 | 47.54 | 2 | 92.9 | 3.6 | 44.5 | 11.8 |
| 1 4 −1 | 1.9062 | 47.67 | 2 | 67.7 | 1.9 | 28.0 | 4.7 |
| 1 −4 3 | 1.9025 | 47.77 | 2 | 175.2 | 12.5 | 40.9 | 9.9 |
| 2 2 0 | 1.8740 | 48.54 | 2 | 98.1 | 3.8 | 14.7 | 1.3 |
| 2 2 −3 | 1.8369 | 49.59 | 2 | 99.6 | 3.7 | 7.1 | 0.3 |
| 1 4 −3 | 1.8147 | 50.23 | 2 | 122.0 | 5.4 | 18.8 | 1.9 |
| 2 1 2 | 1.8074 | 50.45 | 2 | 60.6 | 1.3 | 32.9 | 5.8 |
| 0 3 4 | 1.8023 | 50.61 | 2 | 84.9 | 2.6 | 37.0 | 7.4 |
| −1 2 5 | 1.7981 | 50.73 | 2 | 132.0 | 6.2 | 21.5 | 2.5 |
| 2 −1 3 | 1.7893 | 51.00 | 2 | 114.8 | 4.6 | 16.5 | 1.4 |
| 1 −5 0 | 1.7823 | 51.21 | 2 | 101.1 | 3.6 | 34.1 | 6.1 |
| −1 4 3 | 1.7816 | 51.23 | 2 | 127.9 | 5.7 | 28.9 | 4.4 |
| 2 −4 0 | 1.7705 | 51.58 | 2 | 123.6 | 5.2 | 66.6 | 23.1 |
| −2 2 4 | 1.7694 | 51.61 | 2 | 151.6 | 7.9 | 38.3 | 7.7 |
| 0 2 5 | 1.7625 | 51.83 | 2 | 132.5 | 5.9 | 39.5 | 8.1 |
| −2 4 1 | 1.7503 | 52.22 | 2 | 115.3 | 4.4 | 56.6 | 16.4 |
| 0 1 −6 | 1.7465 | 52.34 | 2 | 70.1 | 1.6 | 33.0 | 5.5 |
| 1 3 −5 | 1.7463 | 52.35 | 2 | 61.4 | 1.3 | 27.4 | 3.8 |
| 0 4 3 | 1.7400 | 52.55 | 2 | 139.5 | 6.4 | 28.9 | 4.2 |
| 2 −4 1 | 1.7399 | 52.56 | 2 | 132.5 | 5.8 | 22.1 | 2.5 |
| 1 2 4 | 1.7353 | 52.70 | 2 | 120.7 | 4.7 | 51.9 | 13.6 |
| −1 5 1 | 1.7295 | 52.90 | 2 | 84.6 | 2.3 | 28.9 | 4.2 |
| 1 3 3 | 1.7293 | 52.90 | 2 | 129.3 | 5.4 | 41.7 | 8.7 |
| 1 0 −6 | 1.7252 | 53.04 | 2 | 117.9 | 4.5 | 40.4 | 8.1 |
| 1 1 −6 | 1.7252 | 53.04 | 2 | 66.3 | 1.4 | 27.7 | 3.8 |
| 0 0 6 | 1.7212 | 53.17 | 2 | 191.3 | 11.7 | 55.2 | 15.2 |
| 2 0 −5 | 1.7005 | 53.87 | 2 | 130.1 | 5.3 | 28.7 | 4.0 |
| 2 3 −1 | 1.6939 | 54.10 | 2 | 78.5 | 1.9 | 39.7 | 7.6 |
| −2 4 2 | 1.6841 | 54.44 | 2 | 131.9 | 5.3 | 32.8 | 5.1 |
| 1 2 −6 | 1.6640 | 55.15 | 2 | 102.8 | 3.1 | 54.0 | 13.6 |
| 0 4 −5 | 1.6635 | 55.17 | 2 | 142.4 | 6.0 | 39.4 | 7.3 |
| 2 3 0 | 1.6504 | 55.64 | 2 | 86.3 | 2.1 | 28.8 | 3.8 |
| 1 −5 3 | 1.6470 | 55.77 | 2 | 92.2 | 2.4 | 33.6 | 5.2 |
| 2 2 2 | 1.6423 | 55.94 | 2 | 81.7 | 1.9 | 30.0 | 4.1 |
| 0 5 2 | 1.6029 | 57.45 | 2 | 83.6 | 1.9 | 38.2 | 6.4 |
| 0 5 −4 | 1.6008 | 57.53 | 2 | 61.4 | 1.0 | 30.1 | 4.0 |
| −3 1 2 | 1.5472 | 59.72 | 2 | 109.3 | 2.9 | 31.6 | 4.1 |
| 1 −5 4 | 1.5355 | 60.22 | 2 | 59.9 | 0.9 | 31.1 | 3.9 |
| 0 1 −7 | 1.4974 | 61.92 | 2 | 24.3 | 0.1 | 31.6 | 3.9 |
| 2 4 −2 | 1.4928 | 62.13 | 2 | 141.9 | 4.5 | 65.9 | 17.0 |
| 0 4 −6 | 1.4913 | 62.20 | 2 | 93.3 | 2.0 | 33.3 | 4.3 |
| 2 4 −1 | 1.4869 | 62.41 | 2 | 60.3 | 0.8 | 36.4 | 5.1 |
| 3 −1 1 | 1.4838 | 62.55 | 2 | 123.8 | 3.4 | 47.1 | 8.6 |
| 0 2 −7 | 1.4781 | 62.82 | 2 | 105.3 | 2.4 | 34.3 | 4.5 |
| 0 0 7 | 1.4753 | 62.95 | 2 | 28.0 | 0.2 | 54.1 | 11.2 |
| 2 1 4 | 1.4748 | 62.97 | 2 | 141.5 | 4.4 | 47.2 | 8.5 |
| 2 3 −5 | 1.4718 | 63.12 | 2 | 105.3 | 2.4 | 45.9 | 8.0 |
| 2 4 −3 | 1.4681 | 63.29 | 2 | 87.7 | 1.7 | 42.5 | 6.9 |
| −1 6 1 | 1.4638 | 63.50 | 2 | 105.4 | 2.4 | 48.3 | 8.8 |
| 1 2 −7 | 1.4630 | 63.54 | 2 | 150.1 | 4.8 | 39.6 | 5.9 |
| 1 1 6 | 1.4411 | 64.62 | 2 | 86.7 | 1.6 | 46.6 | 8.0 |
| −3 1 4 | 1.4326 | 65.05 | 2 | 82.8 | 1.4 | 43.8 | 7.0 |
| 1 −5 5 | 1.4166 | 65.88 | 2 | 76.4 | 1.2 | 43.1 | 6.7 |
| 3 −1 2 | 1.4088 | 66.29 | 2 | 118.6 | 2.7 | 64.9 | 15.0 |
| 3 −2 2 | 1.4072 | 66.37 | 2 | 91.3 | 1.6 | 43.2 | 6.6 |
| −1 6 2 | 1.4020 | 66.66 | 2 | 127.3 | 3.1 | 50.7 | 9.0 |
| 1 −4 6 | 1.4002 | 66.75 | 2 | 149.7 | 4.3 | 41.0 | 5.9 |
| −3 2 4 | 1.3993 | 66.80 | 2 | 133.9 | 3.4 | 56.9 | 11.4 |
| 1 −6 4 | 1.3635 | 68.80 | 2 | 58.9 | 0.6 | 60.3 | 12.3 |
| 0 5 4 | 1.3622 | 68.87 | 2 | 81.8 | 1.2 | 34.4 | 4.0 |
| −3 1 5 | 1.3482 | 69.69 | 2 | 98.3 | 1.7 | 69.9 | 16.2 |

### Limits

As a test, six supercells were drawn from the harmonic phonons' own distribution of displacements, with zero-point motion. This is the rms force that the harmonic constants miss in them, as a share of the whole, at the first of 100, 300 and 600 K where it passes 40%. The test's supercell is smaller than the phonons', and has harmonic constants of its own. A large share need not shift an element's mean frequency much.

| T (K) | All atoms of S10 | F | Ga | Sb |
| --- | --- | --- | --- | --- |
| 600 | 46% | 46% | 35% | 49% |

Texture, absorption, anomalous scattering and diffuse scattering are left out. With the force constants interpolated between the supercell's own wave vectors, S10 has imaginary modes down to 0.62i THz, which are left out of any sum that meets them. At q = (0, −2/11, 1/11) in the conventional cell's reciprocal axes, interpolation gives 0.62i THz, and a supercell that holds that wave vector gives 0.22 THz. So that mode is an artefact of the interpolation. False softness tends to overstate the atoms' thermal motion, and makes other values that hang on the lowest modes less sure. In S10 46% of the rms force at 600 K isn't harmonic, so its values at that temperature and above are rough. No separate long-range electric term is added to the phonons, so the splitting of longitudinal from transverse optical modes is missing at Γ and rough near it.

## Local structure and the atoms' vibrations of polymorph S10

The phonons here are calculated in the learned interatomic potential that was used for the structure search.

Total scattering and X-ray absorption fine structure see distances between atoms, blurred by vibration. Neighbours tend to move together, so the blur is less than their separate motions would give. For two atoms joined by the unit vector d, the mean square relative displacement is σ² = d·U₁·d + d·U₂·d − 2⟨(d·u₁)(d·u₂)⟩, where U is an atom's own mean square displacement and the last term is summed over all the phonons with their phases.

### Polymorph S10

The phonons are the learned potential's, from a supercell of 2436 atoms and a mesh of 14×8×6 wave vectors. Distances are those of its static structure, with no thermal expansion.

#### Near contacts

Each row is a set of contacts that symmetry makes equal, in the first shell of its two elements. Two elements are listed if their shortest distance is within 1.25 times the larger of their nearest-neighbour distances. A shell ends at the widest gap in their distances that begins within 1.35 times the shortest. σ² is in Å². The last column is the share of the two atoms' separate motion at 300 K that their moving together removes.

| Pair | Length (Å) | In the primitive cell | σ² at 20 K | σ² at 100 K | σ² at 200 K | σ² at 300 K | σ² at 450 K | σ² at 600 K | Correlation |
| --- | --- | --- | --- | --- | --- | --- | --- | --- | --- |
| Ga–F | 1.852 | 1 | 0.0024 | 0.0025 | 0.0027 | 0.0032 | 0.0042 | 0.0052 | 88% |
| Ga–F | 1.852 | 1 | 0.0024 | 0.0024 | 0.0027 | 0.0031 | 0.0041 | 0.0051 | 89% |
| Ga–F | 1.862 | 1 | 0.0022 | 0.0023 | 0.0026 | 0.0031 | 0.0040 | 0.0050 | 84% |
| Ga–F | 1.863 | 1 | 0.0024 | 0.0025 | 0.0028 | 0.0033 | 0.0042 | 0.0053 | 83% |
| Ga–F | 1.875 | 1 | 0.0025 | 0.0026 | 0.0030 | 0.0035 | 0.0046 | 0.0059 | 87% |
| Ga–F | 1.875 | 1 | 0.0022 | 0.0023 | 0.0027 | 0.0032 | 0.0042 | 0.0052 | 83% |
| Ga–F | 1.875 | 1 | 0.0025 | 0.0025 | 0.0029 | 0.0034 | 0.0044 | 0.0056 | 83% |
| Ga–F | 1.880 | 1 | 0.0025 | 0.0026 | 0.0030 | 0.0037 | 0.0049 | 0.0061 | 86% |
| Ga–F | 1.901 | 1 | 0.0026 | 0.0027 | 0.0031 | 0.0037 | 0.0049 | 0.0063 | 86% |
| Ga–F | 1.914 | 1 | 0.0027 | 0.0028 | 0.0032 | 0.0039 | 0.0052 | 0.0066 | 85% |
| Ga–F | 1.915 | 1 | 0.0027 | 0.0028 | 0.0032 | 0.0039 | 0.0052 | 0.0066 | 85% |
| Ga–F | 1.917 | 1 | 0.0027 | 0.0028 | 0.0033 | 0.0041 | 0.0054 | 0.0069 | 85% |
| Sb–F | 1.901 | 1 | 0.0017 | 0.0017 | 0.0018 | 0.0020 | 0.0024 | 0.0029 | 96% |
| Sb–F | 1.902 | 1 | 0.0017 | 0.0017 | 0.0018 | 0.0020 | 0.0024 | 0.0029 | 95% |
| Sb–F | 1.904 | 1 | 0.0017 | 0.0017 | 0.0018 | 0.0020 | 0.0024 | 0.0029 | 95% |
| Sb–F | 1.906 | 1 | 0.0017 | 0.0018 | 0.0018 | 0.0020 | 0.0025 | 0.0030 | 93% |
| Sb–F | 1.908 | 1 | 0.0018 | 0.0018 | 0.0019 | 0.0021 | 0.0026 | 0.0031 | 94% |
| Sb–F | 1.908 | 1 | 0.0017 | 0.0018 | 0.0018 | 0.0020 | 0.0025 | 0.0030 | 95% |
| Sb–F | 1.913 | 1 | 0.0018 | 0.0018 | 0.0019 | 0.0021 | 0.0025 | 0.0031 | 96% |
| Sb–F | 1.921 | 1 | 0.0018 | 0.0018 | 0.0019 | 0.0022 | 0.0026 | 0.0032 | 95% |
| Sb–F | 1.923 | 1 | 0.0018 | 0.0018 | 0.0019 | 0.0022 | 0.0027 | 0.0033 | 94% |
| Sb–F | 1.927 | 1 | 0.0019 | 0.0019 | 0.0020 | 0.0022 | 0.0027 | 0.0033 | 94% |
| Sb–F | 2.039 | 1 | 0.0027 | 0.0029 | 0.0035 | 0.0044 | 0.0060 | 0.0077 | 85% |
| Sb–F | 2.093 | 1 | 0.0030 | 0.0033 | 0.0043 | 0.0056 | 0.0078 | 0.0101 | 79% |
| Sb–F | 2.102 | 1 | 0.0028 | 0.0031 | 0.0040 | 0.0051 | 0.0071 | 0.0091 | 82% |
| Sb–F | 2.127 | 1 | 0.0033 | 0.0037 | 0.0050 | 0.0066 | 0.0093 | 0.0121 | 80% |
| Sb–F | 2.141 | 1 | 0.0030 | 0.0033 | 0.0042 | 0.0054 | 0.0075 | 0.0097 | 79% |
| Sb–F | 2.147 | 1 | 0.0031 | 0.0036 | 0.0048 | 0.0063 | 0.0088 | 0.0114 | 79% |
| Sb–F | 2.152 | 1 | 0.0031 | 0.0034 | 0.0044 | 0.0057 | 0.0080 | 0.0103 | 78% |
| Sb–F | 2.205 | 1 | 0.0036 | 0.0045 | 0.0066 | 0.0090 | 0.0128 | 0.0168 | 71% |
| Sb–F | 2.213 | 1 | 0.0037 | 0.0044 | 0.0062 | 0.0083 | 0.0119 | 0.0155 | 72% |
| Sb–F | 2.218 | 1 | 0.0036 | 0.0043 | 0.0060 | 0.0081 | 0.0115 | 0.0151 | 72% |

Where a shell is narrow, a measurement sees its thermal σ² and the static variance of its lengths added together. By kind, and split at any gap of over 0.2 Å, these are:

| Pair | Contacts in the primitive cell | Mean length (Å) | Static variance (Å²) | Thermal σ² at 20 K (Å²) | At 300 K | Range of lengths (Å) | Range of σ² at 300 K |
| --- | --- | --- | --- | --- | --- | --- | --- |
| Ga–F | 12 | 1.882 | 0.0005 | 0.0025 | 0.0035 | 1.852 to 1.917 | 0.0031 to 0.0041 |
| Sb–F | 20 | 2.027 | 0.0150 | 0.0025 | 0.0043 | 1.901 to 2.218 | 0.0020 to 0.0090 |

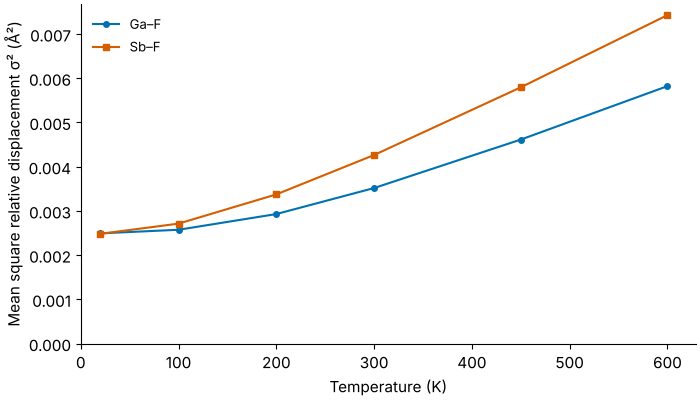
The mean σ² of each kind of near contact in S10. A stiff bond has a small value that rises slowly.

#### Pair distribution

Every pair within 13.5 Å adds a Gaussian of variance σ² at its distance. With ρᵢⱼ(r) the pairs of two elements per Å and per atom, each counted from both of its atoms, ρ the atoms per Å³ and w an element's weight, G(r) = Σ wᵢ·wⱼ·ρᵢⱼ(r)/(⟨w⟩²·r) − 4πr·ρ. Here ρ = 1/15.530. For X-rays w is taken as the atomic number, and for neutrons it is the natural element's scattering length in pymatgen's table. At 300 K, in 1/Å²:

| r (Å) | X-rays | neutrons |
| --- | --- | --- |
| 1.20 | −0.97 | −0.97 |
| 1.30 | −1.05 | −1.05 |
| 1.40 | −1.13 | −1.13 |
| 1.50 | −1.21 | −1.21 |
| 1.60 | −1.29 | −1.29 |
| 1.70 | −1.34 | −1.32 |
| 1.80 | −0.05 | 0.39 |
| 1.90 | 5.25 | 4.84 |
| 2.00 | 0.21 | −0.06 |
| 2.10 | 0.16 | −0.44 |
| 2.20 | −0.28 | −0.76 |
| 2.30 | −1.33 | −1.40 |
| 2.40 | −1.64 | −1.13 |
| 2.50 | −1.34 | 0.28 |
| 2.60 | −0.78 | 2.22 |
| 2.70 | −0.57 | 2.59 |
| 2.80 | −0.73 | 1.49 |
| 2.90 | −0.74 | 0.54 |
| 3.00 | −0.80 | −0.10 |
| 3.10 | −1.39 | −0.82 |
| 3.20 | −1.51 | −1.12 |
| 3.30 | −1.46 | −1.16 |
| 3.40 | −1.34 | −1.04 |
| 3.50 | −1.08 | −0.92 |
| 3.60 | −0.37 | −0.67 |
| 3.70 | 0.66 | −0.05 |
| 3.80 | 0.60 | −0.14 |
| 3.90 | −0.55 | −0.76 |
| 4.00 | −0.47 | −0.70 |
| 4.10 | 0.37 | −0.28 |
| 4.20 | 0.68 | −0.06 |
| 4.30 | 0.76 | 0.02 |
| 4.40 | 1.28 | 0.36 |
| 4.50 | 2.38 | 0.98 |
| 4.60 | 3.62 | 1.64 |
| 4.70 | 3.89 | 1.94 |
| 4.80 | 2.80 | 1.66 |
| 4.90 | 1.22 | 1.04 |
| 5.00 | −0.08 | 0.37 |
| 5.10 | −0.81 | −0.07 |
| 5.20 | −1.01 | −0.19 |
| 5.30 | −0.95 | −0.19 |
| 5.40 | −0.83 | −0.24 |
| 5.50 | −0.48 | −0.19 |
| 5.60 | 0.04 | 0.02 |
| 5.70 | 0.17 | 0.03 |
| 5.80 | −0.07 | −0.14 |
| 5.90 | −0.50 | −0.42 |
| 6.00 | −0.86 | −0.65 |
| 6.10 | −0.97 | −0.70 |
| 6.20 | −0.96 | −0.61 |
| 6.30 | −0.96 | −0.49 |
| 6.40 | −0.94 | −0.42 |
| 6.50 | −0.99 | −0.42 |
| 6.60 | −1.13 | −0.50 |
| 6.70 | −1.08 | −0.51 |
| 6.80 | −0.64 | −0.33 |
| 6.90 | −0.03 | 0.00 |
| 7.00 | 0.44 | 0.38 |
| 7.10 | 0.80 | 0.71 |
| 7.20 | 1.10 | 0.86 |
| 7.30 | 1.26 | 0.79 |
| 7.40 | 1.17 | 0.56 |
| 7.50 | 0.82 | 0.20 |
| 7.60 | 0.53 | −0.11 |
| 7.70 | 0.21 | −0.32 |
| 7.80 | −0.25 | −0.50 |
| 7.90 | −0.85 | −0.69 |
| 8.00 | −1.33 | −0.84 |

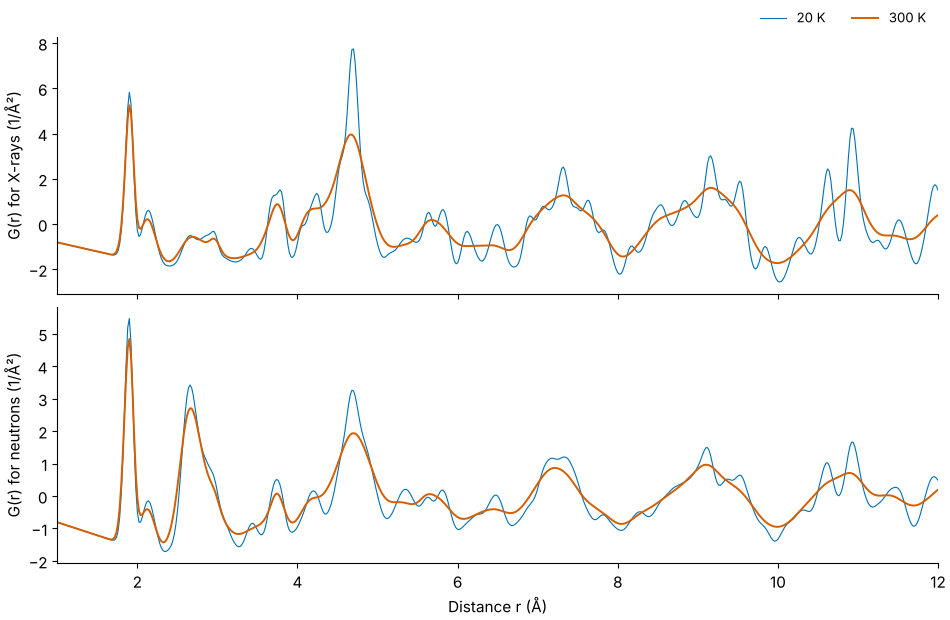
The reduced pair distribution function of S10 at 20 and 300 K, weighted for X-rays and for neutrons. The peaks' widths come from harmonic vibration alone, with no instrument's blur.

#### Kinetic energies and isotopes

An atom's kinetic energy K is half of its share of every mode's energy, and its mean force constant is its mass times its mean square angular frequency. K exceeds the classical 3kT/2 by an amount that, when hot, goes as the force constant over the mass, so among one element's sites the stiffest draws the heavy isotopes most. Modes too soft to count elsewhere are given their classical energy here. For a nominal isotope one unit heavier than the element's mean mass m, whether or not it has one, ln β = (K/kT − 3/2)/(m + 1), to first order in the mass. For the first site below at 300 K that is (47.657/25.852 − 1.5)/(19.00 + 1) = 17.17×10⁻³. Between two phases at equilibrium the difference of their 1000 ln β is the vibrational part of the fractionation, per thousand. In the heaviest elements the nucleus's size matters more.

| Element | Atoms | Nearest neighbour (Å) | K at 20 K (meV) | K at 300 K | K at 600 K | Force constant (N/m) | 1000 ln β at 300 K | At 600 K |
| --- | --- | --- | --- | --- | --- | --- | --- | --- |
| F | 1 | 1.901 | 27.939 | 47.657 | 82.342 | 148 | 17.17 | 4.63 |
| F | 1 | 1.927 | 27.043 | 46.958 | 81.924 | 135 | 15.82 | 4.22 |
| F | 1 | 2.039 | 23.644 | 44.923 | 80.776 | 99 | 11.89 | 3.11 |
| F | 1 | 1.875 | 28.326 | 46.657 | 81.700 | 127 | 15.24 | 4.01 |
| F | 1 | 1.880 | 28.366 | 46.871 | 81.832 | 131 | 15.65 | 4.14 |
| F | 1 | 1.863 | 29.388 | 47.204 | 81.999 | 136 | 16.30 | 4.30 |
| F | 1 | 1.901 | 32.657 | 48.779 | 82.841 | 162 | 19.34 | 5.11 |
| F | 1 | 1.914 | 32.439 | 48.683 | 82.790 | 161 | 19.16 | 5.06 |
| F | 1 | 1.862 | 30.098 | 48.657 | 82.907 | 166 | 19.11 | 5.17 |
| F | 1 | 1.852 | 28.115 | 46.721 | 81.744 | 129 | 15.36 | 4.05 |
| F | 1 | 1.902 | 27.597 | 47.554 | 82.294 | 147 | 16.98 | 4.58 |
| F | 1 | 1.923 | 26.579 | 46.850 | 81.880 | 134 | 15.61 | 4.18 |
| F | 1 | 1.921 | 25.625 | 46.602 | 81.749 | 130 | 15.13 | 4.06 |
| F | 1 | 1.852 | 28.697 | 46.968 | 81.878 | 133 | 15.84 | 4.18 |
| F | 1 | 1.913 | 25.995 | 46.802 | 81.868 | 133 | 15.52 | 4.17 |
| F | 1 | 1.904 | 27.267 | 47.475 | 82.246 | 145 | 16.82 | 4.54 |
| F | 1 | 1.875 | 27.940 | 46.678 | 81.720 | 128 | 15.28 | 4.03 |
| F | 1 | 1.906 | 28.257 | 47.594 | 82.297 | 147 | 17.05 | 4.59 |
| F | 1 | 1.908 | 28.173 | 47.558 | 82.272 | 146 | 16.98 | 4.56 |
| F | 1 | 1.908 | 26.403 | 47.150 | 82.071 | 140 | 16.19 | 4.37 |
| F | 1 | 2.093 | 25.179 | 45.272 | 80.947 | 104 | 12.56 | 3.28 |
| Ga | 1 | 1.862 | 24.520 | 45.164 | 80.904 | 377 | 3.49 | 0.92 |
| Ga | 1 | 1.852 | 24.710 | 45.341 | 81.006 | 388 | 3.59 | 0.94 |
| Sb | 1 | 1.902 | 14.554 | 42.231 | 79.403 | 366 | 1.09 | 0.29 |
| Sb | 1 | 1.908 | 14.394 | 42.134 | 79.343 | 353 | 1.06 | 0.28 |
| Sb | 1 | 1.913 | 14.822 | 42.208 | 79.377 | 360 | 1.08 | 0.29 |
| Sb | 1 | 1.906 | 14.818 | 42.193 | 79.376 | 360 | 1.08 | 0.29 |
| Sb | 1 | 1.901 | 14.658 | 42.136 | 79.344 | 353 | 1.06 | 0.28 |

### Limits

As a test, six supercells were drawn from the harmonic phonons' own distribution of displacements, with zero-point motion. This is the rms force that the harmonic constants miss in them, as a share of the whole, at the first of 100, 300 and 600 K where it passes 40%. The test's supercell is smaller than the phonons', and has harmonic constants of its own. A large share need not shift an element's mean frequency much.

| T (K) | All atoms of S10 | F | Ga | Sb |
| --- | --- | --- | --- | --- |
| 600 | 46% | 46% | 35% | 49% |

The motion is harmonic, so the peaks are symmetric. These values have no error bar of their own. With the force constants interpolated between the supercell's own wave vectors, S10 has imaginary modes down to 0.62i THz, which are left out of any sum that meets them. At q = (0, −2/11, 1/11) in the conventional cell's reciprocal axes, interpolation gives 0.62i THz, and a supercell that holds that wave vector gives 0.22 THz. So that mode is an artefact of the interpolation. False softness tends to overstate the atoms' thermal motion, and makes other values that hang on the lowest modes less sure. In S10 46% of the rms force at 600 K isn't harmonic, so its values at that temperature and above are rough. No separate long-range electric term is added to the phonons, so the splitting of longitudinal from transverse optical modes is missing at Γ and rough near it.
